# Simulated properties of Sr3Y13Al4, polymorph S10

Sr3Y13Al4 is treated as an alloy, with no charges. A structure search gave the polymorphs and their orderings their names. “The learned potential” is the interatomic potential of that search. These logs supplement a report on the compound, whose other calculations supply the inputs that aren't derived here.

S10, an ordered state, as partly relaxed in r²SCAN+rVV10 with no U, in fractional coordinates:
P1; a 3.741, b 6.606, c 80.864, α 89.5, β 88.7, γ 73.6
Sr 0.878 0.810 0.771
Sr 0.426 0.770 0.719
Sr 0.602 0.330 0.795
Sr 0.152 0.290 0.745
Sr 0.700 0.251 0.695
Sr 0.159 0.613 0.415
Sr 0.904 0.421 0.104
Sr 0.176 0.902 0.079
Sr 0.631 0.941 0.128
Y 0.325 0.862 0.817
Y 0.939 0.471 0.980
Y 0.600 0.175 0.954
Y 0.874 0.643 0.938
Y 0.155 0.098 0.920
Y 0.820 0.796 0.893
Y 0.753 0.971 0.851
Y 0.089 0.270 0.880
Y 0.984 0.708 0.671
Y 0.028 0.434 0.837
Y 0.261 0.168 0.656
Y 0.665 0.003 0.997
Y 0.388 0.541 0.014
Y 0.519 0.717 0.592
Y 0.790 0.187 0.579
Y 0.451 0.892 0.552
Y 0.732 0.347 0.535
Y 0.008 0.812 0.518
Y 0.669 0.517 0.492
Y 0.942 0.986 0.476
Y 0.227 0.435 0.458
Y 0.443 0.068 0.390
Y 0.895 0.125 0.431
Y 0.724 0.523 0.375
Y 0.194 0.344 0.615
Y 0.920 0.878 0.628
Y 0.983 0.066 0.311
Y 0.253 0.537 0.298
Y 0.914 0.241 0.270
Y 0.195 0.695 0.253
Y 0.477 0.149 0.237
Y 0.142 0.845 0.209
Y 0.071 0.024 0.168
Y 0.410 0.319 0.196
Y 0.457 0.363 0.054
Y 0.349 0.483 0.153
Y 0.728 0.835 0.040
Y 0.656 0.697 0.334
Y 0.383 0.232 0.347
Al 0.585 0.533 0.643
Al 0.270 0.823 0.967
Al 0.478 0.464 0.909
Al 0.426 0.612 0.864
Al 0.047 0.888 0.362
Al 0.130 0.522 0.563
Al 0.337 0.167 0.506
Al 0.545 0.806 0.449
Al 0.062 0.181 0.025
Al 0.594 0.872 0.282
Al 0.799 0.514 0.225
Al 0.748 0.660 0.180
Sr has 10 to 12 neighbours at 3.50–4.48 Å (uncounted ones from 3.53, among them Al); Y has 11 to 14 neighbours at 3.09–4.41 Å (uncounted ones from 3.96); Al has 8 neighbours at 3.09–3.53 Å.

A calculation below may use another cell or other axes, or relax the structure again.

## Charges and bonding of Sr3Y13Al4 in polymorph S10

It is one ordered structure, in space group P1.

Bader's analysis divides space at the surfaces across which the electron density has no gradient, so that each nucleus has a basin. The basins were found in the density of all electrons, rebuilt from the projector-augmented waves, with the weights of Yu and Trinkle in critic2. The smooth valence density was then added up in them, since a grid can't resolve the cusps at the nuclei.

The cell has 60 atoms, and these vectors in Å, which fix the axes x, y and z and all fractional coordinates: a₁ = (3.7411, 0.0000, 0.0000); a₂ = (1.8701, 6.3359, 0.0000); a₃ = (1.8415, 0.1409, 80.8433). The density is that of r²SCAN+rVV10 in VASP at 600 eV, on a 9×5×1 mesh of k-points, and is tabulated on a grid of 64×120×1350 points.

```
       N       E                     dE             d eps       ncg     rms          rms(c)
DAV:   1    -0.222139135708E+04   -0.22214E+04   -0.71222E+03 24432   0.736E+01    0.179E+02
DAV:   2    -0.131344276289E+04    0.90795E+03   -0.27844E+03 23232   0.343E+01    0.134E+02
DAV:   3    -0.108897805296E+04    0.22446E+03   -0.10808E+03 21632   0.248E+01    0.843E+01
DAV:   4    -0.106311473481E+04    0.25863E+02   -0.67034E+02 20936   0.176E+01    0.870E+01
DAV:   5    -0.106201054201E+04    0.11042E+01   -0.33890E+02 21536   0.142E+01    0.451E+01
DAV:   6    -0.104605020033E+04    0.15960E+02   -0.11089E+02 20600   0.829E+00    0.567E+01
DAV:   7    -0.105057392929E+04   -0.45237E+01   -0.84847E+01 20876   0.787E+00    0.281E+01
DAV:   8    -0.104838736796E+04    0.21866E+01   -0.32172E+01 20448   0.480E+00    0.185E+01
DAV:   9    -0.104620951442E+04    0.21779E+01   -0.24775E+01 19852   0.495E+00    0.203E+01
DAV:  10    -0.104680351691E+04   -0.59400E+00   -0.55578E+00 19560   0.259E+00    0.895E+00
DAV:  11    -0.104687479565E+04   -0.71279E-01   -0.35982E+00 19544   0.194E+00    0.102E+01
DAV:  12    -0.104649517699E+04    0.37962E+00   -0.14553E+00 19816   0.113E+00    0.595E+00
DAV:  13    -0.104651542179E+04   -0.20245E-01   -0.26207E-01 19248   0.723E-01    0.273E+00
DAV:  14    -0.104650955650E+04    0.58653E-02   -0.10188E-01 19528   0.491E-01    0.179E+00
DAV:  15    -0.104651074899E+04   -0.11925E-02   -0.57037E-02 19416   0.299E-01    0.144E+00
DAV:  16    -0.104650504158E+04    0.57074E-02   -0.16175E-02 19656   0.174E-01    0.967E-01
DAV:  17    -0.104650477729E+04    0.26429E-03   -0.70791E-03 19608   0.117E-01    0.771E-01
DAV:  18    -0.104650380240E+04    0.97490E-03   -0.69851E-03 19592   0.803E-02    0.294E-01
DAV:  19    -0.104650385004E+04   -0.47644E-04   -0.98884E-04 19024   0.489E-02    0.248E-01
DAV:  20    -0.104650385534E+04   -0.52959E-05   -0.28473E-04 16904   0.215E-02    0.175E-01
DAV:  21    -0.104650380944E+04    0.45900E-04   -0.20600E-04 16104   0.216E-02    0.891E-02
DAV:  22    -0.104650381173E+04   -0.22905E-05   -0.10217E-04 17416   0.175E-02
   1 F= -.10465038E+04 E0= -.10463345E+04  d E =-.338630E+00
```

This is critic2's table, with the atoms in order of atomic number. Volumes are in bohr³, each of 0.14818 Å³. The last column has the valence electrons in each basin, and the columns cp, ncp and mult, which label the sites, aren't used. Nor are Pop and Lap, the sums of the whole density and its Laplacian, which the cusps spoil.

```
* Integrated atomic properties
# Integrable properties 1 to 4
# Id   cp   ncp   Name  Z   mult     Volume            Pop             Lap          electrons
  1    1    1      Al   13  --   2.63224215E+02  1.50581947E+01  2.87078502E-01  5.19650855E+00
  2    2    2      Al   13  --   2.59868457E+02  1.50377329E+01 -1.02942305E-01  5.12795625E+00
  3    3    3      Al   13  --   2.48857281E+02  1.48475175E+01 -4.40468674E-01  4.97674660E+00
  4    4    4      Al   13  --   2.47668303E+02  1.48844999E+01 -5.44384499E-02  5.01430777E+00
  5    5    5      Al   13  --   2.64264604E+02  1.51881462E+01  4.50999531E-01  5.17462928E+00
  6    6    6      Al   13  --   2.59136928E+02  1.50297123E+01  1.91126247E-01  5.12125460E+00
  7    7    7      Al   13  --   2.60575700E+02  1.50064265E+01  1.98221940E-01  5.14677846E+00
  8    8    8      Al   13  --   2.67481600E+02  1.49618725E+01 -7.08317195E-01  5.05433294E+00
  9    9    9      Al   13  --   2.64984665E+02  1.51402712E+01  1.00020380E-01  5.19657803E+00
  10   10   10     Al   13  --   2.58588801E+02  1.50999007E+01  3.17386249E-01  5.12222806E+00
  11   11   11     Al   13  --   2.48827550E+02  1.49701088E+01 -5.01796132E-03  4.97395192E+00
  12   12   12     Al   13  --   2.52702016E+02  1.50443884E+01  5.69774811E-02  5.02086813E+00
  13   13   13     Sr   38  --   2.61364202E+02  3.62273929E+01  6.14721009E-02  9.52137094E+00
  14   14   14     Sr   38  --   3.14772993E+02  3.69167670E+01  2.22730294E-03  9.90480084E+00
  15   15   15     Sr   38  --   2.09135696E+02  3.56310029E+01 -5.72927788E-02  9.21214679E+00
  16   16   16     Sr   38  --   3.54164666E+02  3.77629735E+01  1.05895597E-02  1.01929190E+01
  17   17   17     Sr   38  --   2.07631431E+02  3.62575357E+01  1.29234695E-01  9.20546451E+00
  18   18   18     Sr   38  --   1.63127475E+02  3.61975805E+01 -3.04590995E-02  8.96488894E+00
  19   19   19     Sr   38  --   3.00738508E+02  3.66561415E+01  1.19017033E-01  9.80104195E+00
  20   20   20     Sr   38  --   2.13008947E+02  3.59806556E+01  1.77543075E-02  9.24060206E+00
  21   21   21     Sr   38  --   2.15184158E+02  3.59653004E+01  5.01193138E-02  9.25892703E+00
  22   22   22     Y    39  --   3.37906920E+02  3.81494824E+01  6.73069229E-02  1.15714202E+01
  23   23   23     Y    39  --   1.62845998E+02  3.78587887E+01  1.62198785E-01  1.02544521E+01
  24   24   24     Y    39  --   1.66785516E+02  3.74484716E+01  1.91432538E-01  1.03331387E+01
  25   25   25     Y    39  --   1.48630589E+02  4.09230055E+01  4.26079433E-01  9.85363655E+00
  26   26   26     Y    39  --   1.73675899E+02  3.76216020E+01  5.40400409E-03  1.03961734E+01
  27   27   27     Y    39  --   1.48562155E+02  3.65692573E+01 -3.98836424E-02  9.95898895E+00
  28   28   28     Y    39  --   2.06218398E+02  3.75931643E+01 -5.14774770E-01  1.07849625E+01
  29   29   29     Y    39  --   1.49248049E+02  3.73060567E+01  1.11530701E-01  9.95113886E+00
  30   30   30     Y    39  --   2.95967596E+02  3.82235054E+01 -2.52624519E-03  1.11793436E+01
  31   31   31     Y    39  --   2.09984639E+02  4.51005330E+01  7.00559375E-01  1.05019115E+01
  32   32   32     Y    39  --   2.18879848E+02  3.74257557E+01 -4.52816675E-02  1.07731734E+01
  33   33   33     Y    39  --   1.47062803E+02  3.63617438E+01  4.76052200E-02  9.81751273E+00
  34   34   34     Y    39  --   1.78169003E+02  3.82340256E+01 -5.29118058E-02  1.05223894E+01
  35   35   35     Y    39  --   1.76709571E+02  3.87703357E+01 -2.89412277E-02  1.02748681E+01
  36   36   36     Y    39  --   1.88155591E+02  3.70035491E+01 -1.05824875E-01  1.04756212E+01
  37   37   37     Y    39  --   1.77273211E+02  3.79076375E+01 -1.90533312E-02  1.04699069E+01
  38   38   38     Y    39  --   1.48015931E+02  3.71930188E+01  1.14492944E-01  9.84205463E+00
  39   39   39     Y    39  --   1.66721387E+02  3.67447689E+01 -8.26749431E-02  1.03142598E+01
  40   40   40     Y    39  --   1.63655190E+02  4.02112655E+01  1.53966213E-01  1.02493013E+01
  41   41   41     Y    39  --   1.46434700E+02  3.70566555E+01  8.71820991E-02  9.82698180E+00
  42   42   42     Y    39  --   1.77317522E+02  3.73760233E+01  2.69407451E-01  1.03817590E+01
  43   43   43     Y    39  --   2.21641938E+02  3.73298394E+01 -2.02771019E-02  1.05771152E+01
  44   44   44     Y    39  --   2.18927299E+02  4.08975025E+01  6.33430753E-01  1.06514093E+01
  45   45   45     Y    39  --   2.08894938E+02  3.76104057E+01 -1.47081391E-02  1.06483948E+01
  46   46   46     Y    39  --   1.75695481E+02  3.70779336E+01 -1.01972614E-01  1.02799356E+01
  47   47   47     Y    39  --   1.87466586E+02  3.83328671E+01 -3.89618313E-01  1.04712813E+01
  48   48   48     Y    39  --   1.78760883E+02  4.20813085E+01 -3.88748943E-02  1.03009517E+01
  49   49   49     Y    39  --   1.88627832E+02  3.69336309E+01 -2.96475244E-01  1.04739765E+01
  50   50   50     Y    39  --   1.75567917E+02  3.73652663E+01  6.05979882E-02  1.04393088E+01
  51   51   51     Y    39  --   1.49008853E+02  3.65653377E+01  1.87322494E-02  9.87433098E+00
  52   52   52     Y    39  --   1.74638219E+02  3.68520635E+01 -8.84854520E-03  1.03957354E+01
  53   53   53     Y    39  --   1.48779834E+02  3.64548953E+01  8.12465728E-02  9.95436709E+00
  54   54   54     Y    39  --   2.17313146E+02  3.75459783E+01 -5.58947607E-02  1.07290363E+01
  55   55   55     Y    39  --   1.48502349E+02  3.64331616E+01  3.81492115E-02  9.95221117E+00
  56   56   56     Y    39  --   2.83513403E+02  3.75026539E+01 -9.53401519E-02  1.09457837E+01
  57   57   57     Y    39  --   2.96253615E+02  3.92819652E+01 -9.75498574E-02  1.11823620E+01
  58   58   58     Y    39  --   2.03291722E+02  3.70444486E+01 -1.21947480E-02  1.05416465E+01
  59   59   59     Y    39  --   1.77540419E+02  3.87851322E+01 -3.00374880E-02  1.03056977E+01
  60   60   60     Y    39  --   1.87319647E+02  3.74585876E+01 -4.19531551E-01  1.04677647E+01
  61    --   --    ??   --  --   1.38511078E+01  2.22941384E-01 -2.13870108E-01  2.22917308E-01
  62    --   --    ??   --  --   1.57729567E+01  2.61221690E-01 -2.69534291E-02  2.61249337E-01
  63    --   --    ??   --  --   1.19335129E+01  1.84074500E-01  3.89088981E-03  1.84056009E-01
  64    --   --    ??   --  --   1.39856134E+01  2.25322261E-01 -9.81014725E-02  2.25288467E-01
  65    --   --    ??   --  --   1.40559447E+01  2.23815724E-01 -9.34800349E-02  2.23789185E-01
  66    --   --    ??   --  --   1.35265551E+01  2.19602289E-01 -8.89846173E-02  2.19608638E-01
  67    --   --    ??   --  --   1.24259656E+01  2.02920377E-01 -5.65762718E-02  2.02948218E-01
  68    --   --    ??   --  --   1.42630816E+01  2.31047744E-01 -1.88632439E-01  2.31005323E-01
  69    --   --    ??   --  --   1.42497272E+01  2.28711080E-01 -1.91459809E-01  2.28720892E-01
  70    --   --    ??   --  --   1.27421189E+01  2.02581846E-01 -3.16611518E-02  2.02577954E-01
  71    --   --    ??   --  --   1.12880346E+01  1.81676370E-01 -1.27807476E-01  1.81666296E-01
  72    --   --    ??   --  --   1.83228616E+01  2.63710258E-01 -1.75778801E-01  2.63566840E-01
------------------------------------------------------------------------------------------------
  Sum                            1.29316903E+04  1.99314337E+03  2.22105667E-12  5.55000001E+02
```

critic2 took 40.5 s, reading the grids included, with 16 threads (AMD EPYC).

The basins hold 555.000 of the cell's 555 valence electrons, and fill 1916.28 of its 1916.28 Å³. An atom's charge is the valence count that the calculation gives it, less the electrons N in its basin. Its radius is that of a sphere of the basin's volume.

| Site | Atoms | Fractional position | Valence | N | Charge (e) | Volume (Å³) | Radius (Å) |
| --- | --- | --- | --- | --- | --- | --- | --- |
| Sr1 | 1 | 0.878 0.810 0.771 | 10 | 9.521 | +0.479 | 38.73 | 2.10 |
| Sr2 | 1 | 0.426 0.770 0.719 | 10 | 9.905 | +0.095 | 46.64 | 2.23 |
| Sr3 | 1 | 0.602 0.330 0.795 | 10 | 9.212 | +0.788 | 30.99 | 1.95 |
| Sr4 | 1 | 0.152 0.290 0.745 | 10 | 10.193 | -0.193 | 52.48 | 2.32 |
| Sr5 | 1 | 0.700 0.251 0.695 | 10 | 9.206 | +0.794 | 30.77 | 1.94 |
| Sr6 | 1 | 0.159 0.613 0.415 | 10 | 8.965 | +1.035 | 24.17 | 1.79 |
| Sr7 | 1 | 0.904 0.421 0.104 | 10 | 9.801 | +0.199 | 44.56 | 2.20 |
| Sr8 | 1 | 0.176 0.902 0.079 | 10 | 9.241 | +0.759 | 31.56 | 1.96 |
| Sr9 | 1 | 0.631 0.941 0.128 | 10 | 9.259 | +0.741 | 31.89 | 1.97 |
| Y1 | 1 | 0.325 0.862 0.817 | 11 | 11.571 | -0.571 | 50.07 | 2.29 |
| Y2 | 1 | 0.939 0.471 0.980 | 11 | 10.255 | +0.745 | 24.13 | 1.79 |
| Y3 | 1 | 0.600 0.175 0.954 | 11 | 10.333 | +0.667 | 24.72 | 1.81 |
| Y4 | 1 | 0.874 0.643 0.938 | 11 | 9.854 | +1.146 | 22.02 | 1.74 |
| Y5 | 1 | 0.155 0.098 0.920 | 11 | 10.396 | +0.604 | 25.74 | 1.83 |
| Y6 | 1 | 0.820 0.796 0.893 | 11 | 9.959 | +1.041 | 22.01 | 1.74 |
| Y7 | 1 | 0.753 0.971 0.851 | 11 | 10.785 | +0.215 | 30.56 | 1.94 |
| Y8 | 1 | 0.089 0.270 0.880 | 11 | 9.951 | +1.049 | 22.12 | 1.74 |
| Y9 | 1 | 0.984 0.708 0.671 | 11 | 11.179 | -0.179 | 43.86 | 2.19 |
| Y10 | 1 | 0.028 0.434 0.837 | 11 | 10.502 | +0.498 | 31.12 | 1.95 |
| Y11 | 1 | 0.261 0.168 0.656 | 11 | 10.773 | +0.227 | 32.43 | 1.98 |
| Y12 | 1 | 0.665 0.003 0.997 | 11 | 9.818 | +1.182 | 21.79 | 1.73 |
| Y13 | 1 | 0.388 0.541 0.014 | 11 | 10.522 | +0.478 | 26.40 | 1.85 |
| Y14 | 1 | 0.519 0.717 0.592 | 11 | 10.275 | +0.725 | 26.19 | 1.84 |
| Y15 | 1 | 0.790 0.187 0.579 | 11 | 10.476 | +0.524 | 27.88 | 1.88 |
| Y16 | 1 | 0.451 0.892 0.552 | 11 | 10.470 | +0.530 | 26.27 | 1.84 |
| Y17 | 1 | 0.732 0.347 0.535 | 11 | 9.842 | +1.158 | 21.93 | 1.74 |
| Y18 | 1 | 0.008 0.812 0.518 | 11 | 10.314 | +0.686 | 24.71 | 1.81 |
| Y19 | 1 | 0.669 0.517 0.492 | 11 | 10.249 | +0.751 | 24.25 | 1.80 |
| Y20 | 1 | 0.942 0.986 0.476 | 11 | 9.827 | +1.173 | 21.70 | 1.73 |
| Y21 | 1 | 0.227 0.435 0.458 | 11 | 10.382 | +0.618 | 26.28 | 1.84 |
| Y22 | 1 | 0.443 0.068 0.390 | 11 | 10.577 | +0.423 | 32.84 | 1.99 |
| Y23 | 1 | 0.895 0.125 0.431 | 11 | 10.651 | +0.349 | 32.44 | 1.98 |
| Y24 | 1 | 0.724 0.523 0.375 | 11 | 10.648 | +0.352 | 30.96 | 1.95 |
| Y25 | 1 | 0.194 0.344 0.615 | 11 | 10.280 | +0.720 | 26.04 | 1.84 |
| Y26 | 1 | 0.920 0.878 0.628 | 11 | 10.471 | +0.529 | 27.78 | 1.88 |
| Y27 | 1 | 0.983 0.066 0.311 | 11 | 10.301 | +0.699 | 26.49 | 1.85 |
| Y28 | 1 | 0.253 0.537 0.298 | 11 | 10.474 | +0.526 | 27.95 | 1.88 |
| Y29 | 1 | 0.914 0.241 0.270 | 11 | 10.439 | +0.561 | 26.02 | 1.84 |
| Y30 | 1 | 0.195 0.695 0.253 | 11 | 9.874 | +1.126 | 22.08 | 1.74 |
| Y31 | 1 | 0.477 0.149 0.237 | 11 | 10.396 | +0.604 | 25.88 | 1.83 |
| Y32 | 1 | 0.142 0.845 0.209 | 11 | 9.954 | +1.046 | 22.05 | 1.74 |
| Y33 | 1 | 0.071 0.024 0.168 | 11 | 10.729 | +0.271 | 32.20 | 1.97 |
| Y34 | 1 | 0.410 0.319 0.196 | 11 | 9.952 | +1.048 | 22.01 | 1.74 |
| Y35 | 1 | 0.457 0.363 0.054 | 11 | 10.946 | +0.054 | 42.01 | 2.16 |
| Y36 | 1 | 0.349 0.483 0.153 | 11 | 11.182 | -0.182 | 43.90 | 2.19 |
| Y37 | 1 | 0.728 0.835 0.040 | 11 | 10.542 | +0.458 | 30.12 | 1.93 |
| Y38 | 1 | 0.656 0.697 0.334 | 11 | 10.306 | +0.694 | 26.31 | 1.85 |
| Y39 | 1 | 0.383 0.232 0.347 | 11 | 10.468 | +0.532 | 27.76 | 1.88 |
| Al1 | 1 | 0.585 0.533 0.643 | 3 | 5.197 | -2.197 | 39.01 | 2.10 |
| Al2 | 1 | 0.270 0.823 0.967 | 3 | 5.128 | -2.128 | 38.51 | 2.09 |
| Al3 | 1 | 0.478 0.464 0.909 | 3 | 4.977 | -1.977 | 36.88 | 2.06 |
| Al4 | 1 | 0.426 0.612 0.864 | 3 | 5.014 | -2.014 | 36.70 | 2.06 |
| Al5 | 1 | 0.047 0.888 0.362 | 3 | 5.175 | -2.175 | 39.16 | 2.11 |
| Al6 | 1 | 0.130 0.522 0.563 | 3 | 5.121 | -2.121 | 38.40 | 2.09 |
| Al7 | 1 | 0.337 0.167 0.506 | 3 | 5.147 | -2.147 | 38.61 | 2.10 |
| Al8 | 1 | 0.545 0.806 0.449 | 3 | 5.054 | -2.054 | 39.64 | 2.12 |
| Al9 | 1 | 0.062 0.181 0.025 | 3 | 5.197 | -2.197 | 39.27 | 2.11 |
| Al10 | 1 | 0.594 0.872 0.282 | 3 | 5.122 | -2.122 | 38.32 | 2.09 |
| Al11 | 1 | 0.799 0.514 0.225 | 3 | 4.974 | -1.974 | 36.87 | 2.06 |
| Al12 | 1 | 0.748 0.660 0.180 | 3 | 5.021 | -2.021 | 37.45 | 2.08 |

The density also has 12 maxima away from the nuclei, whose 2.65 electrons a cell belong to no atom here. The largest holds 0.26.

For an error bar the charges were found again in r²SCAN with lighter settings: 500 eV, a 7×4×1 mesh, a grid of 54×96×1152 points and no rVV10.

```
* Integrated atomic properties
# Integrable properties 1 to 4
# Id   cp   ncp   Name  Z   mult     Volume            Pop             Lap          electrons
  1    1    1      Al   13  --   2.62725794E+02  1.51572508E+01 -1.17099425E-01  5.19153080E+00
  2    2    2      Al   13  --   2.59462329E+02  1.51493210E+01  6.93336652E-01  5.12140716E+00
  3    3    3      Al   13  --   2.48726322E+02  1.47609658E+01  1.45961933E-01  4.97558320E+00
  4    4    4      Al   13  --   2.47434690E+02  1.49158779E+01  1.56075338E+00  5.01352173E+00
  5    5    5      Al   13  --   2.63993123E+02  1.50941722E+01  4.64278743E-01  5.17255539E+00
  6    6    6      Al   13  --   2.58827548E+02  1.55044756E+01  5.42507630E-01  5.11669462E+00
  7    7    7      Al   13  --   2.60113981E+02  1.51489125E+01  4.75492577E-01  5.13951703E+00
  8    8    8      Al   13  --   2.67252082E+02  1.48012231E+01 -3.44679493E-01  5.05062187E+00
  9    9    9      Al   13  --   2.64534112E+02  1.49390622E+01 -7.30221678E-01  5.19132246E+00
  10   10   10     Al   13  --   2.58311298E+02  1.49587937E+01  1.01652044E-01  5.11803889E+00
  11   11   11     Al   13  --   2.48830318E+02  1.47920074E+01  9.56302044E-02  4.97424206E+00
  12   12   12     Al   13  --   2.52660572E+02  1.48839224E+01 -1.76635912E-01  5.02423092E+00
  13   13   13     Sr   38  --   2.58611186E+02  3.62664451E+01 -1.73648201E-01  9.50145993E+00
  14   14   14     Sr   38  --   3.16269322E+02  3.75102180E+01  1.20959436E-01  9.91637071E+00
  15   15   15     Sr   38  --   2.08189327E+02  3.57334221E+01 -7.38004719E-02  9.20545224E+00
  16   16   16     Sr   38  --   3.56538257E+02  3.75298248E+01  4.28328116E-01  1.02100874E+01
  17   17   17     Sr   38  --   2.06378541E+02  4.46741832E+01 -1.50355360E+00  9.19664864E+00
  18   18   18     Sr   38  --   1.63381386E+02  3.55514950E+01 -3.92615364E-01  8.96612789E+00
  19   19   19     Sr   38  --   3.05896467E+02  3.64626169E+01 -1.01083359E-01  9.83891362E+00
  20   20   20     Sr   38  --   2.11725920E+02  3.57797658E+01  3.65614102E-02  9.23218854E+00
  21   21   21     Sr   38  --   2.13809917E+02  3.69003156E+01  1.21499763E-02  9.24948110E+00
  22   22   22     Y    39  --   3.42930411E+02  3.80406497E+01  9.43046863E-02  1.16229923E+01
  23   23   23     Y    39  --   1.64421736E+02  3.85949826E+01  6.78756035E-01  1.02790084E+01
  24   24   24     Y    39  --   1.67577133E+02  3.70083052E+01 -1.21845420E-01  1.03452303E+01
  25   25   25     Y    39  --   1.49133096E+02  3.82753947E+01 -3.48675049E-01  9.86201693E+00
  26   26   26     Y    39  --   1.74234875E+02  3.67661824E+01  1.67133616E-01  1.04041983E+01
  27   27   27     Y    39  --   1.49090926E+02  3.63420255E+01 -6.60783528E-01  9.96609092E+00
  28   28   28     Y    39  --   2.05129733E+02  3.74102705E+01  4.92818695E-01  1.07687562E+01
  29   29   29     Y    39  --   1.50044135E+02  4.11943797E+01 -1.31201422E+00  9.96276572E+00
  30   30   30     Y    39  --   2.94250044E+02  4.08929551E+01  1.41338510E+00  1.11616948E+01
  31   31   31     Y    39  --   2.09796388E+02  3.69623358E+01 -2.62080026E-02  1.05042894E+01
  32   32   32     Y    39  --   2.18716116E+02  3.79120305E+01 -2.02615589E-01  1.07655785E+01
  33   33   33     Y    39  --   1.47705313E+02  4.09192508E+01 -6.68736734E-01  9.82775548E+00
  34   34   34     Y    39  --   1.78275622E+02  7.05676775E+01 -1.46308099E+00  1.05264041E+01
  35   35   35     Y    39  --   1.78534664E+02  4.72759959E+01 -5.38115548E-01  1.03006550E+01
  36   36   36     Y    39  --   1.87909774E+02  3.68966180E+01 -3.52811364E-01  1.04724408E+01
  37   37   37     Y    39  --   1.77553854E+02  3.72693305E+01  1.94766905E-01  1.04751707E+01
  38   38   38     Y    39  --   1.48600662E+02  3.65742947E+01 -2.56265717E-01  9.85159821E+00
  39   39   39     Y    39  --   1.67569354E+02  3.74715376E+01 -1.33846060E-01  1.03276212E+01
  40   40   40     Y    39  --   1.65382517E+02  3.71654851E+01 -2.66021607E-01  1.02770489E+01
  41   41   41     Y    39  --   1.46965740E+02  3.63400619E+01 -1.98043751E-01  9.83577859E+00
  42   42   42     Y    39  --   1.78307556E+02  3.71878933E+01  6.06544797E-01  1.03993482E+01
  43   43   43     Y    39  --   2.21850405E+02  3.73898923E+01 -6.42584382E-03  1.05797107E+01
  44   44   44     Y    39  --   2.20086884E+02  3.71392043E+01  1.47393472E-01  1.06649980E+01
  45   45   45     Y    39  --   2.06937899E+02  3.72082201E+01 -2.60733651E-01  1.06207207E+01
  46   46   46     Y    39  --   1.77764603E+02  3.72056147E+01 -2.02653860E-01  1.03096538E+01
  47   47   47     Y    39  --   1.87021849E+02  3.68799728E+01  4.03144805E-01  1.04655304E+01
  48   48   48     Y    39  --   1.80500242E+02  3.69837812E+01 -7.37741673E-02  1.03260864E+01
  49   49   49     Y    39  --   1.88177373E+02  3.68301935E+01 -4.59647916E-02  1.04678431E+01
  50   50   50     Y    39  --   1.75974460E+02  3.68562559E+01  3.36503184E-01  1.04469577E+01
  51   51   51     Y    39  --   1.49348548E+02  3.64132497E+01 -6.96557277E-02  9.87980222E+00
  52   52   52     Y    39  --   1.75213653E+02  3.69683470E+01  1.81904764E-01  1.04043485E+01
  53   53   53     Y    39  --   1.49558719E+02  3.70567083E+01 -3.42711561E-01  9.96603245E+00
  54   54   54     Y    39  --   2.17666656E+02  3.94521891E+01  3.24678404E-01  1.07277940E+01
  55   55   55     Y    39  --   1.49327892E+02  3.67160012E+01 -1.75721152E-01  9.96414033E+00
  56   56   56     Y    39  --   2.82955974E+02  3.73621078E+01  5.26218296E-01  1.09459829E+01
  57   57   57     Y    39  --   2.93664270E+02  3.93067307E+01 -1.44150337E-01  1.11569752E+01
  58   58   58     Y    39  --   2.04332755E+02  3.70429507E+01  1.72624693E-01  1.05541761E+01
  59   59   59     Y    39  --   1.80263070E+02  3.74663146E+01 -3.00154007E-01  1.03455019E+01
  60   60   60     Y    39  --   1.87078378E+02  3.71258995E+01 -1.31568324E-01  1.04644151E+01
  61    --   --    ??   --  --   1.29100097E+01  2.08895527E-01  1.49199368E-01  2.08820770E-01
  62    --   --    ??   --  --   1.41764105E+01  2.35617452E-01  8.95179652E-01  2.35622056E-01
  63    --   --    ??   --  --   1.11392380E+01  1.73068123E-01  9.62993353E-02  1.73265561E-01
  64    --   --    ??   --  --   1.23308193E+01  1.99361015E-01  1.11531833E-01  1.99340069E-01
  65    --   --    ??   --  --   1.24881947E+01  1.99341311E-01  5.13343215E-02  1.99473618E-01
  66    --   --    ??   --  --   1.15956425E+01  1.88957623E-01 -8.90689873E-02  1.88907758E-01
  67    --   --    ??   --  --   1.14428675E+01  1.87428438E-01  1.78663817E-01  1.87409327E-01
  68    --   --    ??   --  --   1.23388098E+01  1.99028172E-01  6.09390848E-02  1.99036252E-01
  69    --   --    ??   --  --   1.24040166E+01  2.01414622E-01  2.03258249E-02  2.01513777E-01
  70    --   --    ??   --  --   1.10182650E+01  1.75754562E-01  4.80979737E-03  1.75777642E-01
  71    --   --    ??   --  --   1.03417573E+01  1.66936853E-01 -1.99130737E-02  1.67008125E-01
  72    --   --    ??   --  --   1.59784720E+01  2.30753378E-01  3.88239766E-02  2.30716805E-01
------------------------------------------------------------------------------------------------
  Sum                            1.29316903E+04  2.02735212E+03 -2.43820727E-11  5.55000000E+02
```

critic2 took 27.1 s, reading the grids included, with 16 threads (AMD EPYC).

The error bar is the size of the change in each element's mean. It covers the settings, but neither the functional nor the choice of how to divide space.

| Element | First run (e) | Lighter settings (e) | ± |
| --- | --- | --- | --- |
| Sr | +0.522 | +0.520 | 0.002 |
| Y | +0.592 | +0.584 | 0.008 |
| Al | -2.094 | -2.091 | 0.003 |

Hirshfeld's rule divides space otherwise. It shares the density at each point among the atoms in proportion to their free, neutral densities, and usually gives smaller charges. Here it was applied to the smooth valence density of the first run.

```
* Integrated atomic properties
# Integrable properties 1 to 4
# Id   cp   ncp   Name  Z   mult     Volume            Pop             Lap          electrons
  1    1    1      Al   13  --   1.42654057E+02  1.29710354E+01 -2.55411805E-01  3.15954893E+00
  2    2    2      Al   13  --   1.43067910E+02  1.30037957E+01 -2.63306643E-01  3.14274264E+00
  3    3    3      Al   13  --   1.42445394E+02  1.29593524E+01 -2.48192886E-01  3.13690922E+00
  4    4    4      Al   13  --   1.40785660E+02  1.29606726E+01 -2.35478267E-01  3.14072371E+00
  5    5    5      Al   13  --   1.43622954E+02  1.31200299E+01 -2.55766890E-01  3.15599036E+00
  6    6    6      Al   13  --   1.43405832E+02  1.30043523E+01 -2.62149054E-01  3.14457992E+00
  7    7    7      Al   13  --   1.42994840E+02  1.29553035E+01 -2.64708839E-01  3.14466216E+00
  8    8    8      Al   13  --   1.49157794E+02  1.30188339E+01 -2.82385520E-01  3.15848864E+00
  9    9    9      Al   13  --   1.43357535E+02  1.30514051E+01 -2.62670935E-01  3.15703263E+00
  10   10   10     Al   13  --   1.43297576E+02  1.30736417E+01 -2.59203641E-01  3.14462152E+00
  11   11   11     Al   13  --   1.42653367E+02  1.30845880E+01 -2.47885190E-01  3.13657800E+00
  12   12   12     Al   13  --   1.42560836E+02  1.31262547E+01 -2.45127783E-01  3.15205049E+00
  13   13   13     Sr   38  --   3.17007811E+02  3.66942440E+01  2.69971246E-02  9.98796124E+00
  14   14   14     Sr   38  --   3.21471552E+02  3.69907453E+01  2.31056332E-02  9.97878711E+00
  15   15   15     Sr   38  --   2.93321077E+02  3.64115626E+01  5.94265530E-02  9.99202358E+00
  16   16   16     Sr   38  --   3.26488994E+02  3.75627363E+01 -9.10748530E-04  9.99238725E+00
  17   17   17     Sr   38  --   2.91931405E+02  3.70470739E+01  6.44690585E-02  9.99447028E+00
  18   18   18     Sr   38  --   2.44020723E+02  3.72017373E+01  1.65402184E-01  9.96195651E+00
  19   19   19     Sr   38  --   3.16587554E+02  3.68146684E+01  4.55152166E-02  9.95943183E+00
  20   20   20     Sr   38  --   2.92830804E+02  3.67319909E+01  6.23172677E-02  9.99151327E+00
  21   21   21     Sr   38  --   2.91882787E+02  3.66976987E+01  6.62363268E-02  9.99071722E+00
  22   22   22     Y    39  --   2.61476876E+02  3.75669028E+01 -4.30267708E-02  1.09888569E+01
  23   23   23     Y    39  --   2.05578206E+02  3.85973438E+01  6.79994658E-02  1.09785718E+01
  24   24   24     Y    39  --   2.05125569E+02  3.81133222E+01  6.77393300E-02  1.09833388E+01
  25   25   25     Y    39  --   2.10837960E+02  4.19896484E+01  1.28384165E-01  1.08984828E+01
  26   26   26     Y    39  --   2.07250879E+02  3.82151367E+01  7.03146835E-02  1.09755321E+01
  27   27   27     Y    39  --   2.05020094E+02  3.75739482E+01  1.10498394E-01  1.09398588E+01
  28   28   28     Y    39  --   2.14417939E+02  3.78181917E+01  4.98777107E-02  1.09971771E+01
  29   29   29     Y    39  --   2.06160262E+02  3.83101448E+01  1.16346918E-01  1.09332066E+01
  30   30   30     Y    39  --   2.52709678E+02  3.80017739E+01  1.40770894E-03  1.09448921E+01
  31   31   31     Y    39  --   2.32345449E+02  4.55719847E+01  2.72278426E-02  1.09603865E+01
  32   32   32     Y    39  --   2.23327300E+02  3.76586714E+01  4.56833590E-02  1.09936581E+01
  33   33   33     Y    39  --   2.11507936E+02  3.74591503E+01  1.37833506E-01  1.08944001E+01
  34   34   34     Y    39  --   2.04842979E+02  3.87207626E+01  5.89469935E-02  1.09949009E+01
  35   35   35     Y    39  --   2.18088268E+02  3.94638909E+01  6.35399127E-02  1.09580486E+01
  36   36   36     Y    39  --   2.16025676E+02  3.75026518E+01  5.95026619E-02  1.09618059E+01
  37   37   37     Y    39  --   2.06927289E+02  3.84332095E+01  6.95184615E-02  1.09816958E+01
  38   38   38     Y    39  --   2.11262774E+02  3.82734791E+01  1.34042461E-01  1.09006314E+01
  39   39   39     Y    39  --   2.06033069E+02  3.74253992E+01  7.07727226E-02  1.09804157E+01
  40   40   40     Y    39  --   2.06483957E+02  4.09512663E+01  6.63198177E-02  1.09746767E+01
  41   41   41     Y    39  --   2.10399106E+02  3.81535449E+01  1.33927560E-01  1.09014294E+01
  42   42   42     Y    39  --   2.12807097E+02  3.79874873E+01  6.96478269E-02  1.09786599E+01
  43   43   43     Y    39  --   2.38877280E+02  3.76987373E+01  3.26146185E-02  1.09338938E+01
  44   44   44     Y    39  --   2.32246570E+02  4.12139521E+01  3.43411185E-02  1.09544928E+01
  45   45   45     Y    39  --   2.24167544E+02  3.79461865E+01  4.67502832E-02  1.09717391E+01
  46   46   46     Y    39  --   2.16563891E+02  3.77736098E+01  6.33335075E-02  1.09638909E+01
  47   47   47     Y    39  --   2.15209383E+02  3.88443069E+01  5.70903346E-02  1.09700872E+01
  48   48   48     Y    39  --   2.18308479E+02  4.27485315E+01  5.78610417E-02  1.09578040E+01
  49   49   49     Y    39  --   2.16653731E+02  3.74333926E+01  6.18090552E-02  1.09609729E+01
  50   50   50     Y    39  --   2.07041495E+02  3.79206067E+01  7.58286463E-02  1.09806949E+01
  51   51   51     Y    39  --   2.10110483E+02  3.76208923E+01  1.28350740E-01  1.09064641E+01
  52   52   52     Y    39  --   2.08056545E+02  3.74434563E+01  7.26726377E-02  1.09728305E+01
  53   53   53     Y    39  --   2.05665903E+02  3.74624858E+01  1.09727448E-01  1.09386077E+01
  54   54   54     Y    39  --   2.24377796E+02  3.78179534E+01  4.56363107E-02  1.09882034E+01
  55   55   55     Y    39  --   2.05938275E+02  3.74459528E+01  1.12242911E-01  1.09432936E+01
  56   56   56     Y    39  --   2.55589624E+02  3.75050904E+01  6.68479810E-03  1.09378642E+01
  57   57   57     Y    39  --   2.53604129E+02  3.90575896E+01 -1.66134969E-03  1.09451344E+01
  58   58   58     Y    39  --   2.22443549E+02  3.75087335E+01  4.07716108E-02  1.09925802E+01
  59   59   59     Y    39  --   2.16790891E+02  3.94564169E+01  6.19780864E-02  1.09653849E+01
  60   60   60     Y    39  --   2.15869880E+02  3.79758441E+01  5.71923106E-02  1.09722594E+01
------------------------------------------------------------------------------------------------
  Sum                            1.29316903E+04  1.99314337E+03  2.10076772E-09  5.55000001E+02
```

critic2 took 76.4 s, reading the grids included, with 16 threads (AMD EPYC).

| Element | Valence | Mean N | Hirshfeld charge (e) | Bader charge (e) |
| --- | --- | --- | --- | --- |
| Sr | 10 | 9.983 | +0.017 | +0.522 |
| Y | 11 | 10.958 | +0.042 | +0.592 |
| Al | 3 | 3.148 | -0.148 | -2.094 |

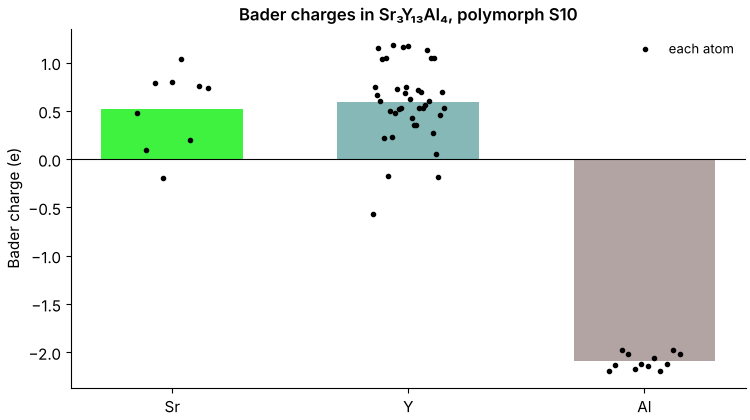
The Bader charge of each atom (dots) and each element's mean (bars).

Neighbours are pairs with no third atom in the sphere that they span, and within 1.2 times either atom's nearest distance, with each distance scaled by the two covalent radii. A contact with under a fifth of the density of the densest one between the same elements is left out, as is one whose line dips twice. Along each pair's straight line the density of all electrons was interpolated, and its least value found. That lies close to the bond critical point of an unbent bond. It is low where closed shells touch, and higher where electrons are shared. Its place divides the distance into two radii.

| Pair | Distance (Å) | In the cell | Least density (e/Å³) | First radius (Å) | Second radius (Å) |
| --- | --- | --- | --- | --- | --- |
| Y3–Al2 | 3.087 | 2 | 0.149 | 1.51 | 1.57 |
| Y2–Al2 | 3.090 | 1 | 0.149 | 1.51 | 1.58 |
| Y2–Al2 | 3.091 | 1 | 0.149 | 1.51 | 1.58 |
| Y23–Al8 | 3.093 | 2 | 0.155 | 1.52 | 1.58 |
| Y36–Al12 | 3.095 | 1 | 0.154 | 1.52 | 1.58 |
| Y18–Al7 | 3.096 | 2 | 0.148 | 1.52 | 1.58 |
| Y21–Al8 | 3.096 | 2 | 0.148 | 1.52 | 1.58 |
| Y36–Al12 | 3.096 | 1 | 0.154 | 1.52 | 1.58 |
| Y13–Al9 | 3.097 | 2 | 0.147 | 1.52 | 1.58 |
| Y19–Al7 | 3.098 | 2 | 0.148 | 1.52 | 1.58 |
| Y37–Al9 | 3.098 | 1 | 0.150 | 1.52 | 1.58 |
| Y37–Al9 | 3.099 | 1 | 0.149 | 1.52 | 1.58 |
| Y10–Al4 | 3.101 | 1 | 0.149 | 1.52 | 1.58 |
| Y10–Al4 | 3.102 | 1 | 0.148 | 1.52 | 1.58 |
| Y9–Al1 | 3.104 | 1 | 0.152 | 1.52 | 1.58 |
| Y9–Al1 | 3.106 | 1 | 0.152 | 1.52 | 1.58 |
| Y5–Al3 | 3.108 | 2 | 0.148 | 1.52 | 1.59 |
| Y31–Al11 | 3.109 | 1 | 0.147 | 1.52 | 1.59 |
| Y31–Al11 | 3.110 | 1 | 0.147 | 1.52 | 1.59 |
| Y15–Al6 | 3.118 | 1 | 0.144 | 1.53 | 1.59 |
| Y15–Al6 | 3.119 | 1 | 0.144 | 1.53 | 1.59 |
| Y7–Al4 | 3.120 | 2 | 0.145 | 1.53 | 1.59 |
| Y6–Al3 | 3.122 | 2 | 0.144 | 1.53 | 1.59 |
| Y32–Al11 | 3.122 | 1 | 0.144 | 1.53 | 1.59 |
| Y28–Al10 | 3.123 | 1 | 0.144 | 1.50 | 1.62 |
| Y28–Al10 | 3.124 | 1 | 0.143 | 1.50 | 1.62 |
| Y32–Al11 | 3.124 | 1 | 0.144 | 1.53 | 1.59 |
| Y16–Al6 | 3.125 | 2 | 0.145 | 1.53 | 1.59 |
| Y29–Al10 | 3.126 | 1 | 0.144 | 1.53 | 1.59 |
| Y29–Al10 | 3.127 | 1 | 0.144 | 1.53 | 1.59 |
| Y39–Al5 | 3.127 | 2 | 0.142 | 1.50 | 1.63 |
| Y33–Al12 | 3.128 | 1 | 0.145 | 1.53 | 1.60 |
| Y33–Al12 | 3.129 | 1 | 0.145 | 1.53 | 1.60 |
| Y26–Al1 | 3.130 | 1 | 0.141 | 1.50 | 1.63 |
| Y26–Al1 | 3.131 | 1 | 0.141 | 1.50 | 1.63 |
| Y22–Al5 | 3.135 | 1 | 0.146 | 1.50 | 1.63 |
| Y22–Al5 | 3.136 | 1 | 0.146 | 1.51 | 1.63 |
| Y20–Al8 | 3.137 | 2 | 0.141 | 1.51 | 1.63 |
| Y8–Al4 | 3.139 | 2 | 0.143 | 1.51 | 1.63 |
| Y34–Al12 | 3.141 | 1 | 0.141 | 1.51 | 1.63 |
| Y34–Al12 | 3.142 | 1 | 0.141 | 1.51 | 1.63 |
| Y11–Al1 | 3.143 | 2 | 0.143 | 1.51 | 1.63 |
| Y24–Al5 | 3.144 | 1 | 0.144 | 1.51 | 1.63 |
| Y24–Al5 | 3.145 | 1 | 0.144 | 1.51 | 1.64 |
| Y30–Al11 | 3.155 | 1 | 0.138 | 1.51 | 1.64 |
| Y30–Al11 | 3.156 | 1 | 0.137 | 1.51 | 1.64 |
| Y30–Al10 | 3.159 | 1 | 0.137 | 1.52 | 1.64 |
| Y4–Al3 | 3.160 | 2 | 0.137 | 1.52 | 1.64 |
| Y30–Al10 | 3.161 | 1 | 0.137 | 1.52 | 1.64 |
| Y25–Al1 | 3.166 | 1 | 0.140 | 1.52 | 1.65 |
| Y17–Al6 | 3.168 | 2 | 0.136 | 1.52 | 1.65 |
| Y25–Al1 | 3.168 | 1 | 0.140 | 1.52 | 1.65 |
| Y38–Al5 | 3.173 | 1 | 0.139 | 1.52 | 1.65 |
| Y38–Al5 | 3.175 | 1 | 0.139 | 1.52 | 1.65 |
| Y6–Al4 | 3.189 | 1 | 0.136 | 1.53 | 1.66 |
| Y6–Al4 | 3.191 | 1 | 0.136 | 1.53 | 1.66 |
| Y12–Al9 | 3.200 | 2 | 0.132 | 1.54 | 1.66 |
| Y32–Al12 | 3.206 | 1 | 0.134 | 1.54 | 1.67 |
| Y35–Al9 | 3.207 | 2 | 0.142 | 1.54 | 1.67 |
| Y32–Al12 | 3.210 | 1 | 0.133 | 1.54 | 1.67 |
| Y17–Al7 | 3.222 | 1 | 0.132 | 1.51 | 1.71 |
| Y17–Al7 | 3.223 | 1 | 0.131 | 1.51 | 1.71 |
| Y20–Al7 | 3.225 | 1 | 0.133 | 1.52 | 1.71 |
| Y20–Al7 | 3.226 | 1 | 0.133 | 1.52 | 1.71 |
| Y4–Al2 | 3.229 | 1 | 0.131 | 1.52 | 1.71 |
| Y4–Al2 | 3.230 | 1 | 0.131 | 1.52 | 1.71 |
| Y27–Al10 | 3.234 | 1 | 0.134 | 1.52 | 1.71 |
| Y14–Al6 | 3.235 | 1 | 0.134 | 1.52 | 1.71 |
| Y14–Al6 | 3.236 | 1 | 0.134 | 1.52 | 1.72 |
| Y27–Al10 | 3.238 | 1 | 0.133 | 1.52 | 1.72 |
| Y12–Al2 | 3.247 | 2 | 0.129 | 1.53 | 1.72 |
| Y8–Al3 | 3.261 | 1 | 0.129 | 1.53 | 1.73 |
| Y8–Al3 | 3.262 | 1 | 0.129 | 1.53 | 1.73 |
| Y34–Al11 | 3.269 | 1 | 0.128 | 1.54 | 1.73 |
| Y34–Al11 | 3.273 | 1 | 0.127 | 1.54 | 1.73 |
| Y3–Y5 | 3.343 | 2 | 0.099 | 1.67 | 1.67 |
| Y13–Y2 | 3.348 | 1 | 0.098 | 1.67 | 1.67 |
| Y13–Y2 | 3.349 | 1 | 0.098 | 1.67 | 1.67 |
| Y16–Y18 | 3.357 | 1 | 0.098 | 1.68 | 1.68 |
| Y16–Y18 | 3.358 | 1 | 0.098 | 1.68 | 1.68 |
| Y29–Y31 | 3.363 | 1 | 0.099 | 1.68 | 1.68 |
| Y29–Y31 | 3.364 | 1 | 0.099 | 1.68 | 1.68 |
| Y13–Y37 | 3.365 | 2 | 0.099 | 1.68 | 1.68 |
| Y2–Y3 | 3.371 | 2 | 0.098 | 1.69 | 1.69 |
| Y19–Y21 | 3.381 | 1 | 0.097 | 1.69 | 1.69 |
| Y19–Y21 | 3.382 | 1 | 0.097 | 1.69 | 1.69 |
| Y18–Y19 | 3.394 | 1 | 0.098 | 1.70 | 1.70 |
| Y18–Y19 | 3.395 | 1 | 0.098 | 1.70 | 1.70 |
| Y14–Y16 | 3.410 | 1 | 0.101 | 1.71 | 1.71 |
| Y27–Y29 | 3.420 | 1 | 0.099 | 1.71 | 1.71 |
| Y1–Y7 | 3.438 | 1 | 0.097 | 1.72 | 1.72 |
| Y5–Y8 | 3.440 | 1 | 0.100 | 1.72 | 1.72 |
| Y1–Y7 | 3.441 | 1 | 0.097 | 1.72 | 1.72 |
| Y15–Y16 | 3.449 | 1 | 0.097 | 1.72 | 1.72 |
| Y15–Y16 | 3.450 | 1 | 0.096 | 1.73 | 1.73 |
| Y24–Y38 | 3.450 | 1 | 0.105 | 1.76 | 1.69 |
| Y11–Y25 | 3.453 | 1 | 0.106 | 1.76 | 1.69 |
| Y11–Y26 | 3.455 | 1 | 0.097 | 1.73 | 1.73 |
| Y11–Y26 | 3.456 | 1 | 0.097 | 1.73 | 1.73 |
| Y13–Y35 | 3.462 | 1 | 0.103 | 1.77 | 1.70 |
| Y31–Y34 | 3.462 | 1 | 0.098 | 1.73 | 1.73 |
| Y24–Y39 | 3.467 | 2 | 0.098 | 1.73 | 1.73 |
| Y28–Y29 | 3.467 | 1 | 0.097 | 1.73 | 1.73 |
| Y28–Y29 | 3.469 | 1 | 0.096 | 1.73 | 1.73 |
| Y21–Y23 | 3.470 | 1 | 0.098 | 1.74 | 1.74 |
| Y21–Y23 | 3.471 | 1 | 0.098 | 1.74 | 1.74 |
| Y6–Y8 | 3.486 | 1 | 0.087 | 1.74 | 1.74 |
| Y32–Y34 | 3.489 | 1 | 0.086 | 1.74 | 1.74 |
| Y5–Y6 | 3.497 | 1 | 0.093 | 1.75 | 1.75 |
| Y5–Y6 | 3.498 | 1 | 0.093 | 1.75 | 1.75 |
| Y32–Y33 | 3.499 | 1 | 0.102 | 1.71 | 1.78 |
| Y33–Y34 | 3.501 | 1 | 0.093 | 1.75 | 1.75 |
| Y33–Y34 | 3.502 | 1 | 0.093 | 1.75 | 1.75 |
| Y27–Y28 | 3.504 | 1 | 0.097 | 1.75 | 1.75 |
| Y14–Y15 | 3.506 | 1 | 0.098 | 1.75 | 1.75 |
| Y31–Y32 | 3.518 | 1 | 0.092 | 1.76 | 1.76 |
| Y31–Y32 | 3.520 | 1 | 0.092 | 1.76 | 1.76 |
| Y6–Y7 | 3.527 | 1 | 0.097 | 1.73 | 1.80 |
| Y38–Y39 | 3.537 | 1 | 0.098 | 1.77 | 1.77 |
| Y25–Y26 | 3.539 | 1 | 0.098 | 1.77 | 1.77 |
| Y7–Y8 | 3.542 | 1 | 0.090 | 1.77 | 1.77 |
| Y7–Y8 | 3.543 | 1 | 0.090 | 1.77 | 1.77 |
| Y35–Y37 | 3.549 | 1 | 0.091 | 1.77 | 1.77 |
| Y27–Y38 | 3.550 | 2 | 0.096 | 1.77 | 1.77 |
| Y14–Y25 | 3.557 | 2 | 0.097 | 1.78 | 1.78 |
| Y18–Y20 | 3.561 | 1 | 0.094 | 1.82 | 1.74 |
| Y2–Y4 | 3.588 | 1 | 0.093 | 1.83 | 1.76 |
| Y10–Y7 | 3.590 | 1 | 0.099 | 1.79 | 1.79 |
| Y12–Y3 | 3.590 | 1 | 0.093 | 1.76 | 1.83 |
| Y19–Y20 | 3.598 | 1 | 0.092 | 1.83 | 1.76 |
| Y15–Y25 | 3.602 | 1 | 0.088 | 1.80 | 1.80 |
| Y15–Y25 | 3.603 | 1 | 0.088 | 1.80 | 1.80 |
| Y28–Y38 | 3.607 | 1 | 0.090 | 1.80 | 1.80 |
| Y28–Y38 | 3.610 | 1 | 0.090 | 1.80 | 1.80 |
| Y14–Y26 | 3.612 | 1 | 0.087 | 1.81 | 1.81 |
| Y26–Y9 | 3.613 | 1 | 0.102 | 1.84 | 1.77 |
| Y14–Y26 | 3.614 | 1 | 0.087 | 1.81 | 1.81 |
| Y17–Y19 | 3.615 | 1 | 0.092 | 1.77 | 1.84 |
| Y27–Y39 | 3.622 | 1 | 0.087 | 1.81 | 1.81 |
| Y27–Y39 | 3.624 | 1 | 0.087 | 1.81 | 1.81 |
| Y11–Y9 | 3.628 | 1 | 0.091 | 1.81 | 1.81 |
| Y12–Y2 | 3.628 | 1 | 0.092 | 1.78 | 1.85 |
| Y3–Y4 | 3.632 | 1 | 0.096 | 1.85 | 1.78 |
| Y38–Y39 | 3.632 | 1 | 0.090 | 1.82 | 1.82 |
| Y38–Y39 | 3.634 | 1 | 0.090 | 1.82 | 1.82 |
| Y25–Y26 | 3.636 | 1 | 0.090 | 1.82 | 1.82 |
| Y25–Y26 | 3.637 | 1 | 0.090 | 1.82 | 1.82 |
| Y10–Y8 | 3.638 | 1 | 0.096 | 1.78 | 1.86 |
| Y12–Y37 | 3.639 | 1 | 0.096 | 1.78 | 1.86 |
| Y22–Y39 | 3.639 | 1 | 0.100 | 1.78 | 1.86 |
| Y33–Y36 | 3.640 | 1 | 0.090 | 1.82 | 1.82 |
| Y17–Y18 | 3.642 | 1 | 0.093 | 1.78 | 1.86 |
| Y22–Y24 | 3.646 | 1 | 0.093 | 1.82 | 1.82 |
| Y22–Y24 | 3.647 | 1 | 0.093 | 1.82 | 1.82 |
| Y34–Y36 | 3.647 | 1 | 0.101 | 1.86 | 1.79 |
| Y27–Y28 | 3.656 | 1 | 0.090 | 1.86 | 1.79 |
| Y33–Y36 | 3.657 | 2 | 0.095 | 1.79 | 1.87 |
| Y27–Y28 | 3.659 | 1 | 0.090 | 1.87 | 1.79 |
| Y11–Y9 | 3.663 | 2 | 0.095 | 1.79 | 1.87 |
| Y14–Y15 | 3.663 | 2 | 0.091 | 1.87 | 1.79 |
| Y10–Y7 | 3.668 | 2 | 0.089 | 1.83 | 1.83 |
| Y22–Y24 | 3.670 | 1 | 0.085 | 1.83 | 1.83 |
| Y32–Y34 | 3.677 | 1 | 0.097 | 1.84 | 1.84 |
| Y1–Y10 | 3.678 | 1 | 0.095 | 1.88 | 1.80 |
| Y1–Y10 | 3.680 | 1 | 0.094 | 1.88 | 1.80 |
| Y6–Y8 | 3.680 | 1 | 0.096 | 1.84 | 1.84 |
| Y32–Y34 | 3.680 | 1 | 0.097 | 1.84 | 1.84 |
| Y6–Y8 | 3.681 | 1 | 0.096 | 1.84 | 1.84 |
| Y30–Y31 | 3.686 | 1 | 0.090 | 1.84 | 1.84 |
| Y30–Y31 | 3.687 | 1 | 0.090 | 1.84 | 1.84 |
| Y12–Y13 | 3.689 | 1 | 0.091 | 1.81 | 1.88 |
| Y29–Y30 | 3.697 | 1 | 0.089 | 1.85 | 1.85 |
| Y29–Y30 | 3.699 | 1 | 0.089 | 1.85 | 1.85 |
| Y4–Y5 | 3.704 | 2 | 0.092 | 1.85 | 1.85 |
| Y16–Y17 | 3.712 | 1 | 0.091 | 1.86 | 1.86 |
| Y16–Y17 | 3.713 | 1 | 0.091 | 1.86 | 1.86 |
| Y30–Y31 | 3.718 | 1 | 0.093 | 1.82 | 1.90 |
| Y20–Y21 | 3.719 | 1 | 0.092 | 1.86 | 1.86 |
| Y4–Y5 | 3.720 | 1 | 0.091 | 1.82 | 1.90 |
| Y20–Y21 | 3.720 | 1 | 0.092 | 1.86 | 1.86 |
| Y35–Y37 | 3.723 | 1 | 0.098 | 1.90 | 1.82 |
| Y35–Y37 | 3.724 | 1 | 0.098 | 1.90 | 1.82 |
| Y29–Y30 | 3.725 | 1 | 0.094 | 1.90 | 1.83 |
| Y16–Y17 | 3.731 | 1 | 0.091 | 1.90 | 1.83 |
| Y19–Y20 | 3.732 | 2 | 0.091 | 1.87 | 1.87 |
| Y17–Y18 | 3.737 | 2 | 0.092 | 1.87 | 1.87 |
| Y12–Y13 | 3.740 | 2 | 0.094 | 1.87 | 1.87 |
| Y1–Y1 | 3.741 | 1 | 0.093 | 1.87 | 1.87 |
| Y2–Y2 | 3.741 | 1 | 0.109 | 1.87 | 1.87 |
| Y3–Y3 | 3.741 | 1 | 0.110 | 1.87 | 1.87 |
| Y4–Y4 | 3.741 | 1 | 0.076 | 1.87 | 1.87 |
| Y5–Y5 | 3.741 | 1 | 0.106 | 1.87 | 1.87 |
| Y6–Y6 | 3.741 | 1 | 0.090 | 1.87 | 1.87 |
| Y7–Y7 | 3.741 | 1 | 0.103 | 1.87 | 1.87 |
| Y8–Y8 | 3.741 | 1 | 0.085 | 1.87 | 1.87 |
| Y9–Y9 | 3.741 | 1 | 0.080 | 1.87 | 1.87 |
| Y10–Y10 | 3.741 | 1 | 0.087 | 1.87 | 1.87 |
| Y11–Y11 | 3.741 | 1 | 0.099 | 1.87 | 1.87 |
| Y12–Y12 | 3.741 | 1 | 0.073 | 1.87 | 1.87 |
| Y13–Y13 | 3.741 | 1 | 0.109 | 1.87 | 1.87 |
| Y14–Y14 | 3.741 | 1 | 0.090 | 1.87 | 1.87 |
| Y15–Y15 | 3.741 | 1 | 0.100 | 1.87 | 1.87 |
| Y16–Y16 | 3.741 | 1 | 0.106 | 1.87 | 1.87 |
| Y17–Y17 | 3.741 | 1 | 0.077 | 1.87 | 1.87 |
| Y18–Y18 | 3.741 | 1 | 0.108 | 1.87 | 1.87 |
| Y19–Y19 | 3.741 | 1 | 0.107 | 1.87 | 1.87 |
| Y20–Y20 | 3.741 | 1 | 0.076 | 1.87 | 1.87 |
| Y21–Y21 | 3.741 | 1 | 0.109 | 1.87 | 1.87 |
| Y22–Y22 | 3.741 | 1 | 0.080 | 1.87 | 1.87 |
| Y23–Y23 | 3.741 | 1 | 0.097 | 1.87 | 1.87 |
| Y24–Y24 | 3.741 | 1 | 0.098 | 1.87 | 1.87 |
| Y25–Y25 | 3.741 | 1 | 0.094 | 1.87 | 1.87 |
| Y26–Y26 | 3.741 | 1 | 0.099 | 1.87 | 1.87 |
| Y27–Y27 | 3.741 | 1 | 0.090 | 1.87 | 1.87 |
| Y28–Y28 | 3.741 | 1 | 0.098 | 1.87 | 1.87 |
| Y29–Y29 | 3.741 | 1 | 0.105 | 1.87 | 1.87 |
| Y30–Y30 | 3.741 | 1 | 0.083 | 1.87 | 1.87 |
| Y31–Y31 | 3.741 | 1 | 0.106 | 1.87 | 1.87 |
| Y32–Y32 | 3.741 | 1 | 0.089 | 1.87 | 1.87 |
| Y33–Y33 | 3.741 | 1 | 0.100 | 1.87 | 1.87 |
| Y34–Y34 | 3.741 | 1 | 0.087 | 1.87 | 1.87 |
| Y35–Y35 | 3.741 | 1 | 0.071 | 1.87 | 1.87 |
| Y36–Y36 | 3.741 | 1 | 0.080 | 1.87 | 1.87 |
| Y37–Y37 | 3.741 | 1 | 0.102 | 1.87 | 1.87 |
| Y38–Y38 | 3.741 | 1 | 0.094 | 1.87 | 1.87 |
| Y39–Y39 | 3.741 | 1 | 0.099 | 1.87 | 1.87 |
| Y30–Y32 | 3.748 | 1 | 0.090 | 1.84 | 1.91 |
| Y28–Y30 | 3.749 | 1 | 0.091 | 1.91 | 1.84 |
| Y3–Y4 | 3.751 | 1 | 0.091 | 1.88 | 1.88 |
| Y3–Y4 | 3.752 | 1 | 0.091 | 1.88 | 1.88 |
| Y15–Y17 | 3.753 | 1 | 0.090 | 1.91 | 1.84 |
| Y12–Y2 | 3.755 | 2 | 0.092 | 1.88 | 1.88 |
| Y4–Y6 | 3.756 | 1 | 0.089 | 1.84 | 1.92 |
| Y20–Y23 | 3.764 | 1 | 0.091 | 1.84 | 1.92 |
| Y20–Y21 | 3.800 | 1 | 0.092 | 1.82 | 1.98 |
| Y22–Y23 | 3.839 | 2 | 0.080 | 1.88 | 1.96 |
| Y1–Y10 | 3.986 | 1 | 0.089 | 2.11 | 1.87 |
| Sr6–Al8 | 3.530 | 1 | 0.088 | 1.62 | 1.91 |
| Sr6–Al8 | 3.531 | 1 | 0.088 | 1.62 | 1.91 |
| Sr6–Y23 | 3.504 | 1 | 0.061 | 1.75 | 1.75 |
| Sr6–Y21 | 3.651 | 1 | 0.065 | 1.79 | 1.86 |
| Sr9–Y33 | 3.715 | 1 | 0.069 | 1.78 | 1.93 |
| Sr8–Y37 | 3.718 | 1 | 0.068 | 1.78 | 1.93 |
| Sr9–Y33 | 3.718 | 1 | 0.068 | 1.78 | 1.93 |
| Sr8–Y37 | 3.720 | 1 | 0.068 | 1.79 | 1.93 |
| Sr5–Y11 | 3.725 | 1 | 0.068 | 1.79 | 1.94 |
| Sr5–Y11 | 3.728 | 1 | 0.068 | 1.79 | 1.94 |
| Sr3–Y1 | 3.792 | 1 | 0.064 | 1.82 | 1.97 |
| Sr6–Y24 | 3.792 | 2 | 0.063 | 1.82 | 1.97 |
| Sr6–Y23 | 3.841 | 1 | 0.068 | 1.81 | 2.04 |
| Sr6–Y23 | 3.842 | 1 | 0.068 | 1.81 | 2.04 |
| Sr3–Y1 | 3.906 | 1 | 0.061 | 1.84 | 2.07 |
| Sr3–Y1 | 3.908 | 1 | 0.061 | 1.84 | 2.07 |
| Sr3–Y10 | 3.917 | 1 | 0.064 | 1.84 | 2.08 |
| Sr3–Y10 | 3.921 | 1 | 0.064 | 1.84 | 2.08 |
| Sr9–Y36 | 3.955 | 1 | 0.061 | 1.86 | 2.10 |
| Sr8–Y35 | 3.962 | 1 | 0.059 | 1.86 | 2.10 |
| Sr9–Y36 | 3.968 | 1 | 0.063 | 1.83 | 2.14 |
| Sr5–Y9 | 3.970 | 1 | 0.061 | 1.83 | 2.14 |
| Sr9–Y36 | 3.971 | 1 | 0.063 | 1.83 | 2.14 |
| Sr5–Y9 | 3.974 | 1 | 0.064 | 1.83 | 2.15 |
| Sr5–Y9 | 3.975 | 1 | 0.064 | 1.83 | 2.15 |
| Sr6–Y22 | 3.985 | 1 | 0.067 | 1.83 | 2.15 |
| Sr6–Y22 | 3.986 | 1 | 0.067 | 1.83 | 2.15 |
| Sr8–Y35 | 3.995 | 1 | 0.066 | 1.80 | 2.20 |
| Sr8–Y35 | 3.998 | 1 | 0.066 | 1.80 | 2.20 |
| Sr6–Y22 | 4.000 | 1 | 0.063 | 1.80 | 2.20 |
| Sr1–Y1 | 4.164 | 1 | 0.061 | 1.83 | 2.33 |
| Sr1–Y1 | 4.179 | 1 | 0.061 | 1.84 | 2.34 |
| Sr2–Y9 | 4.360 | 1 | 0.053 | 1.92 | 2.44 |
| Sr2–Y9 | 4.370 | 1 | 0.053 | 1.92 | 2.45 |
| Sr7–Y36 | 4.407 | 1 | 0.052 | 1.94 | 2.47 |
| Sr7–Y36 | 4.409 | 1 | 0.052 | 1.94 | 2.47 |
| Sr7–Y35 | 4.411 | 1 | 0.052 | 1.90 | 2.51 |
| Sr7–Y35 | 4.412 | 1 | 0.052 | 1.90 | 2.51 |
| Sr1–Sr1 | 3.741 | 1 | 0.048 | 1.87 | 1.87 |
| Sr2–Sr2 | 3.741 | 1 | 0.048 | 1.87 | 1.87 |
| Sr3–Sr3 | 3.741 | 1 | 0.047 | 1.87 | 1.87 |
| Sr4–Sr4 | 3.741 | 1 | 0.047 | 1.87 | 1.87 |
| Sr5–Sr5 | 3.741 | 1 | 0.051 | 1.87 | 1.87 |
| Sr6–Sr6 | 3.741 | 1 | 0.042 | 1.87 | 1.87 |
| Sr7–Sr7 | 3.741 | 1 | 0.049 | 1.87 | 1.87 |
| Sr8–Sr8 | 3.741 | 1 | 0.051 | 1.87 | 1.87 |
| Sr9–Sr9 | 3.741 | 1 | 0.052 | 1.87 | 1.87 |
| Sr2–Sr5 | 3.825 | 1 | 0.043 | 1.91 | 1.91 |
| Sr7–Sr8 | 3.841 | 1 | 0.043 | 1.92 | 1.92 |
| Sr1–Sr3 | 3.846 | 1 | 0.045 | 1.92 | 1.92 |
| Sr7–Sr9 | 3.862 | 1 | 0.044 | 1.93 | 1.93 |
| Sr1–Sr4 | 3.893 | 1 | 0.044 | 1.95 | 1.95 |
| Sr2–Sr4 | 3.902 | 1 | 0.045 | 1.95 | 1.95 |
| Sr2–Sr5 | 4.061 | 1 | 0.045 | 2.03 | 2.03 |
| Sr2–Sr5 | 4.070 | 1 | 0.045 | 2.04 | 2.04 |
| Sr1–Sr3 | 4.077 | 1 | 0.046 | 2.04 | 2.04 |
| Sr7–Sr8 | 4.085 | 1 | 0.045 | 2.04 | 2.04 |
| Sr7–Sr8 | 4.088 | 1 | 0.045 | 2.04 | 2.04 |
| Sr1–Sr3 | 4.091 | 1 | 0.047 | 2.05 | 2.05 |
| Sr7–Sr9 | 4.095 | 1 | 0.045 | 2.05 | 2.05 |
| Sr7–Sr9 | 4.096 | 1 | 0.045 | 2.05 | 2.05 |
| Sr1–Sr4 | 4.122 | 1 | 0.047 | 2.06 | 2.06 |
| Sr1–Sr4 | 4.124 | 1 | 0.047 | 2.06 | 2.06 |
| Sr2–Sr4 | 4.130 | 1 | 0.047 | 2.06 | 2.06 |
| Sr2–Sr4 | 4.133 | 1 | 0.048 | 2.07 | 2.07 |
| Sr8–Sr9 | 4.414 | 1 | 0.049 | 2.16 | 2.25 |
| Sr8–Sr9 | 4.417 | 1 | 0.049 | 2.16 | 2.25 |
| Sr4–Sr5 | 4.443 | 1 | 0.050 | 2.35 | 2.09 |
| Sr4–Sr5 | 4.455 | 1 | 0.050 | 2.36 | 2.09 |
| Sr3–Sr4 | 4.461 | 1 | 0.049 | 2.05 | 2.41 |
| Sr3–Sr4 | 4.476 | 1 | 0.049 | 2.06 | 2.42 |

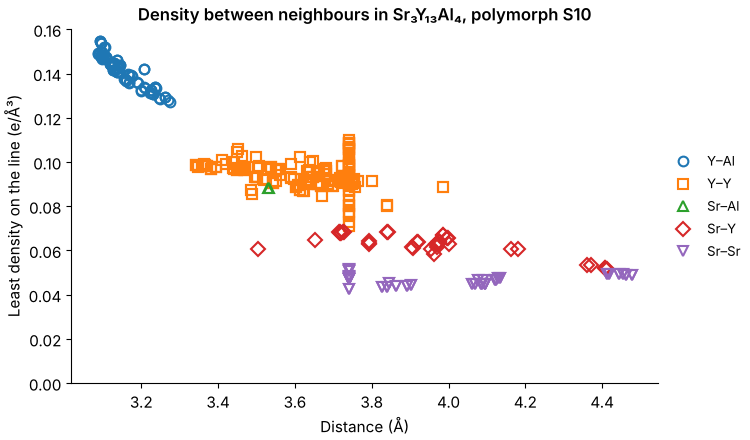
The least electron density on the straight line between each pair of neighbours, against their distance.

This is the density in e/Å³ along the densest contact of each pair of elements, against the share of the way from the first atom to the second.

| Share | Y–Al, 3.09 Å | Y–Y, 3.74 Å | Sr–Al, 3.53 Å | Sr–Y, 3.71 Å | Sr–Sr, 3.74 Å |
| --- | --- | --- | --- | --- | --- |
| 0.15 | 6.51 | 4.09 | 4.27 | 3.77 | 3.71 |
| 0.20 | 3.26 | 1.91 | 2.15 | 1.85 | 1.81 |
| 0.25 | 1.67 | 0.759 | 0.999 | 0.796 | 0.771 |
| 0.30 | 0.778 | 0.312 | 0.427 | 0.322 | 0.307 |
| 0.35 | 0.372 | 0.165 | 0.192 | 0.144 | 0.133 |
| 0.40 | 0.213 | 0.122 | 0.11 | 0.0862 | 0.0739 |
| 0.45 | 0.162 | 0.112 | 0.0889 | 0.0704 | 0.0558 |
| 0.50 | 0.155 | 0.11 | 0.0929 | 0.0689 | 0.0518 |
| 0.55 | 0.166 | 0.112 | 0.108 | 0.0743 | 0.0558 |
| 0.60 | 0.184 | 0.122 | 0.131 | 0.0907 | 0.0739 |
| 0.65 | 0.206 | 0.165 | 0.159 | 0.142 | 0.133 |
| 0.70 | 0.234 | 0.312 | 0.189 | 0.301 | 0.307 |
| 0.75 | 0.317 | 0.759 | 0.233 | 0.768 | 0.771 |
| 0.80 | 0.792 | 1.91 | 0.42 | 1.94 | 1.81 |
| 0.85 | 3.54 | 4.09 | 1.8 | 4.12 | 3.71 |

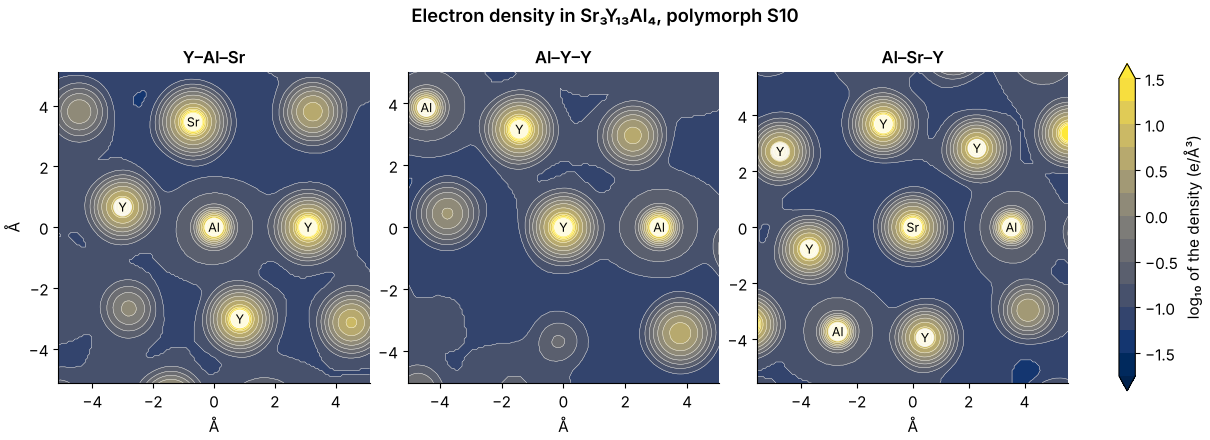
The density of all electrons in planes through Y–Al–Sr, Al–Y–Y and Al–Sr–Y, with contours a quarter of a decade apart. Atoms within 0.35 Å of a plane are labelled.

The electron localisation function, ELF, is near 1 where electrons pair, 0.5 in a uniform gas, and near 0 between closed shells. It was found from the smooth valence orbitals on a grid of 24×40×486 points, so it is only qualitative near a nucleus, and means nothing inside the cores. These are its values along the same lines.

| Share | Y–Al | Y–Y | Sr–Al | Sr–Y | Sr–Sr |
| --- | --- | --- | --- | --- | --- |
| 0.25 | 0.63 | 0.50 | 0.83 | 0.79 | 0.79 |
| 0.30 | 0.49 | 0.25 | 0.58 | 0.45 | 0.47 |
| 0.35 | 0.27 | 0.12 | 0.20 | 0.13 | 0.14 |
| 0.40 | 0.13 | 0.16 | 0.07 | 0.07 | 0.06 |
| 0.45 | 0.14 | 0.30 | 0.10 | 0.10 | 0.07 |
| 0.50 | 0.29 | 0.38 | 0.29 | 0.14 | 0.09 |
| 0.55 | 0.50 | 0.30 | 0.53 | 0.12 | 0.07 |
| 0.60 | 0.63 | 0.16 | 0.67 | 0.08 | 0.06 |
| 0.65 | 0.68 | 0.12 | 0.72 | 0.09 | 0.14 |
| 0.70 | 0.66 | 0.25 | 0.73 | 0.26 | 0.47 |
| 0.75 | 0.54 | 0.50 | 0.66 | 0.51 | 0.78 |

| Pair | Mean ELF where the density is least |
| --- | --- |
| Y–Al | 0.21 |
| Y–Y | 0.22 |
| Sr–Al | 0.13 |
| Sr–Y | 0.20 |
| Sr–Sr | 0.19 |

Only the outer shell of Al counts in this ELF, which raises it beside that element even where a bond is ionic. A high value there doesn't show covalent bonding.

Its maxima above 0.6 that lie over 0.45 Å from every nucleus mark bonding pairs, lone pairs, or the closed outer shell of an anion or a cation. One this close to a heavy atom can lie inside its core. In a void with almost no density the function is unreliable. This is the highest beside each site.

| Nearest site | ELF | Fractional position | Distance (Å) | Next nearest | Its distance (Å) |
| --- | --- | --- | --- | --- | --- |
| Sr7 | 0.89 | 0.917 0.375 0.111 | 0.68 | Sr9 | 3.59 |
| Sr8 | 0.89 | 0.125 0.000 0.082 | 0.67 | Sr7 | 3.18 |
| Sr2 | 0.89 | 0.500 0.725 0.726 | 0.67 | Sr4 | 3.55 |
| Sr5 | 0.89 | 0.625 0.350 0.698 | 0.66 | Sr2 | 3.19 |
| Sr4 | 0.89 | 0.167 0.300 0.737 | 0.69 | Sr2 | 3.64 |
| Sr3 | 0.89 | 0.667 0.350 0.802 | 0.67 | Y10 | 3.25 |
| Sr9 | 0.89 | 0.750 0.850 0.126 | 0.68 | Sr7 | 3.26 |
| Sr1 | 0.89 | 0.917 0.750 0.778 | 0.69 | Sr3 | 3.51 |
| Sr6 | 0.89 | 0.333 0.575 0.412 | 0.68 | Y24 | 3.27 |
| Y35 | 0.85 | 0.333 0.650 0.041 | 2.11 | Y37 | 2.17 |
| Y36 | 0.84 | 0.500 0.200 0.167 | 2.12 | Y33 | 2.13 |
| Y13 | 0.83 | 0.792 0.700 0.008 | 2.11 | Y12 | 2.14 |
| Y5 | 0.83 | 0.708 0.975 0.930 | 2.16 | Y4 | 2.19 |
| Y11 | 0.83 | 0.833 0.000 0.656 | 2.11 | Y9 | 2.18 |
| Al3 | 0.83 | 0.375 0.650 0.914 | 1.23 | Y6 | 2.66 |
| Al11 | 0.83 | 0.708 0.700 0.228 | 1.20 | Y32 | 2.62 |
| Y24 | 0.82 | 0.292 0.350 0.374 | 2.11 | Y22 | 2.17 |
| Al8 | 0.82 | 0.583 0.725 0.463 | 1.27 | Y21 | 2.64 |
| Al10 | 0.82 | 0.708 0.675 0.278 | 1.29 | Y28 | 2.60 |
| Y31 | 0.82 | 0.042 0.025 0.245 | 2.11 | Y30 | 2.20 |
| Y26 | 0.82 | 0.333 0.050 0.630 | 2.17 | Y25 | 2.18 |
| Y23 | 0.82 | 0.833 0.300 0.403 | 2.50 | Y22 | 2.58 |
| Al6 | 0.82 | 0.250 0.325 0.558 | 1.33 | Y17 | 2.59 |
| Y16 | 0.82 | 0.875 0.025 0.543 | 2.13 | Y17 | 2.15 |
| Y18 | 0.82 | 0.583 0.650 0.523 | 2.15 | Y17 | 2.15 |
| Y39 | 0.82 | 0.792 0.400 0.348 | 2.13 | Y38 | 2.18 |
| Y3 | 0.82 | 0.042 0.325 0.949 | 2.10 | Y4 | 2.20 |
| Y20 | 0.82 | 0.792 0.300 0.467 | 2.13 | Y21 | 2.18 |
| Al12 | 0.82 | 0.708 0.725 0.165 | 1.29 | Y36 | 2.57 |
| Al4 | 0.81 | 0.542 0.425 0.860 | 1.23 | Y10 | 2.59 |
| Al9 | 0.81 | 0.167 0.000 0.021 | 1.21 | Y37 | 2.61 |
| Y7 | 0.81 | 0.208 0.100 0.842 | 2.14 | Y10 | 2.15 |
| Y2 | 0.81 | 0.542 0.300 0.984 | 2.12 | Y12 | 2.16 |
| Al1 | 0.81 | 0.500 0.725 0.648 | 1.28 | Y9 | 2.58 |
| Al5 | 0.81 | 0.958 0.075 0.368 | 1.29 | Y22 | 2.53 |
| Y14 | 0.81 | 0.375 0.000 0.578 | 2.11 | Y15 | 2.19 |
| Y9 | 0.81 | 0.375 0.925 0.687 | 2.66 | Sr2 | 2.77 |
| Y29 | 0.80 | 0.333 0.375 0.261 | 2.12 | Y30 | 2.13 |
| Al2 | 0.80 | 0.375 0.625 0.961 | 1.34 | Y2 | 2.60 |
| Al7 | 0.80 | 0.250 0.350 0.510 | 1.22 | Y19 | 2.59 |
| Y27 | 0.80 | 0.833 0.350 0.296 | 2.13 | Y28 | 2.17 |
| Y1 | 0.80 | 0.875 0.775 0.829 | 2.16 | Y7 | 2.17 |
| Y15 | 0.79 | 0.667 0.375 0.601 | 2.10 | Y25 | 2.17 |
| Y28 | 0.79 | 0.167 0.700 0.321 | 2.12 | Y38 | 2.13 |
| Y21 | 0.77 | 0.292 0.325 0.432 | 2.19 | Y23 | 2.25 |
| Y32 | 0.74 | 0.000 0.125 0.193 | 2.15 | Y33 | 2.19 |
| Y25 | 0.74 | 0.208 0.300 0.611 | 0.45 | Y15 | 3.23 |
| Y10 | 0.74 | 0.000 0.475 0.842 | 0.45 | Al4 | 2.74 |
| Y4 | 0.73 | 0.000 0.650 0.938 | 0.49 | Al2 | 2.91 |
| Y12 | 0.73 | 0.542 0.000 0.996 | 0.47 | Al2 | 2.95 |
| Y22 | 0.73 | 0.542 0.100 0.391 | 0.48 | Al5 | 3.06 |
| Y17 | 0.73 | 0.875 0.325 0.533 | 0.53 | Al7 | 2.80 |
| Y34 | 0.73 | 0.458 0.250 0.193 | 0.48 | Y33 | 3.12 |
| Y30 | 0.73 | 0.333 0.700 0.253 | 0.53 | Al11 | 2.87 |
| Y8 | 0.73 | 0.125 0.200 0.879 | 0.46 | Y7 | 3.24 |
| Y6 | 0.71 | 0.833 0.725 0.893 | 0.46 | Al3 | 2.77 |

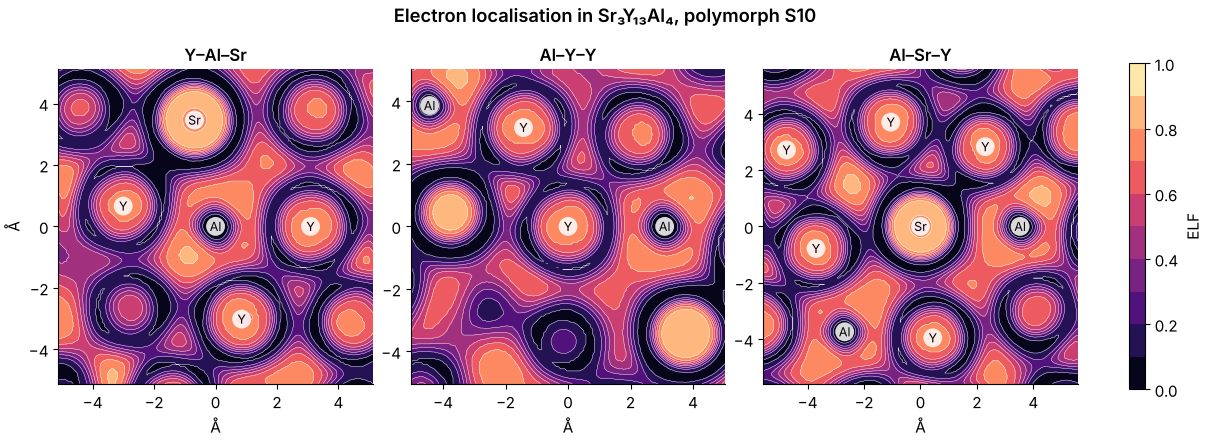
The electron localisation function of the valence electrons in planes through Y–Al–Sr, Al–Y–Y and Al–Sr–Y. Atoms within 0.35 Å of a plane are labelled, and values inside their cores mean nothing. Any specks or ragged edges where the density is low are numerical noise.

VASP averages an electron's electrostatic energy in the smooth density over a small sphere round each nucleus. Between atoms of one element, a lower energy tends to bind the core electrons more tightly. It isn't a core level, which also feels exchange and correlation, and the true shape of the atom's own shells inside its sphere. So calculated core levels can split by more or less. These are VASP's values in eV, with the atoms in order of atomic number.

```
 average (electrostatic) potential at core
       1 -79.3409       2 -79.2748       3 -79.3537       4 -79.4372       5 -79.3630
       6 -79.3029       7 -79.2669       8 -79.2462       9 -79.2889      10 -79.2954
      11 -79.3337      12 -79.3768      13 -63.7306      14 -63.8118      15 -63.4657
      16 -63.8013      17 -63.3860      18 -62.9172      19 -63.8139      20 -63.3896
      21 -63.3808      22 -41.9656      23 -41.2518      24 -41.2275      25 -41.5453
      26 -41.2887      27 -41.4018      28 -41.3504      29 -41.4825      30 -41.8972
      31 -41.6759      32 -41.4401      33 -41.5621      34 -41.1999      35 -41.4930
      36 -41.4374      37 -41.2700      38 -41.5217      39 -41.2394      40 -41.2672
      41 -41.5204      42 -41.3032      43 -41.8207      44 -41.6489      45 -41.5137
      46 -41.4469      47 -41.4093      48 -41.4987      49 -41.4366      50 -41.2624
      51 -41.4876      52 -41.2847      53 -41.3965      54 -41.4622      55 -41.4072
      56 -41.9709      57 -41.9064      58 -41.4285      59 -41.4536      60 -41.4074
```

| Site | Energy at the core (eV) | Below the element's mean (eV) | Madelung potential of the Bader charges (V) |
| --- | --- | --- | --- |
| Sr1 | -63.731 | +0.21 | +8.70 |
| Sr2 | -63.812 | +0.29 | +6.61 |
| Sr3 | -63.466 | -0.06 | +4.65 |
| Sr4 | -63.801 | +0.28 | +11.43 |
| Sr5 | -63.386 | -0.14 | -2.29 |
| Sr6 | -62.917 | -0.60 | -0.69 |
| Sr7 | -63.814 | +0.29 | +9.14 |
| Sr8 | -63.390 | -0.13 | +5.64 |
| Sr9 | -63.381 | -0.14 | +1.40 |
| Y1 | -41.966 | +0.49 | +6.42 |
| Y2 | -41.252 | -0.22 | -5.06 |
| Y3 | -41.227 | -0.25 | -4.39 |
| Y4 | -41.545 | +0.07 | -9.91 |
| Y5 | -41.289 | -0.19 | -5.26 |
| Y6 | -41.402 | -0.07 | -13.22 |
| Y7 | -41.350 | -0.13 | -7.32 |
| Y8 | -41.483 | +0.01 | -14.04 |
| Y9 | -41.897 | +0.42 | -6.73 |
| Y10 | -41.676 | +0.20 | -6.75 |
| Y11 | -41.440 | -0.04 | -10.70 |
| Y12 | -41.562 | +0.09 | -10.43 |
| Y13 | -41.200 | -0.28 | -5.04 |
| Y14 | -41.493 | +0.02 | -6.05 |
| Y15 | -41.437 | -0.04 | -4.08 |
| Y16 | -41.270 | -0.21 | -3.02 |
| Y17 | -41.522 | +0.05 | -7.71 |
| Y18 | -41.239 | -0.24 | -1.32 |
| Y19 | -41.267 | -0.21 | -0.37 |
| Y20 | -41.520 | +0.04 | -5.04 |
| Y21 | -41.303 | -0.17 | +0.55 |
| Y22 | -41.821 | +0.34 | -1.25 |
| Y23 | -41.649 | +0.17 | +2.38 |
| Y24 | -41.514 | +0.04 | -2.27 |
| Y25 | -41.447 | -0.03 | -9.46 |
| Y26 | -41.409 | -0.07 | -10.67 |
| Y27 | -41.499 | +0.02 | -5.28 |
| Y28 | -41.437 | -0.04 | -5.38 |
| Y29 | -41.262 | -0.21 | -8.68 |
| Y30 | -41.488 | +0.01 | -15.42 |
| Y31 | -41.285 | -0.19 | -10.51 |
| Y32 | -41.397 | -0.08 | -17.44 |
| Y33 | -41.462 | -0.01 | -9.21 |
| Y34 | -41.407 | -0.07 | -18.07 |
| Y35 | -41.971 | +0.49 | +1.64 |
| Y36 | -41.906 | +0.43 | -4.11 |
| Y37 | -41.428 | -0.05 | -3.13 |
| Y38 | -41.454 | -0.02 | -4.95 |
| Y39 | -41.407 | -0.07 | -4.25 |
| Al1 | -79.341 | +0.02 | +3.33 |
| Al2 | -79.275 | -0.05 | +13.91 |
| Al3 | -79.354 | +0.03 | +9.68 |
| Al4 | -79.437 | +0.11 | +5.86 |
| Al5 | -79.363 | +0.04 | +11.96 |
| Al6 | -79.303 | -0.02 | +13.15 |
| Al7 | -79.267 | -0.06 | +17.94 |
| Al8 | -79.246 | -0.08 | +17.61 |
| Al9 | -79.289 | -0.03 | +11.74 |
| Al10 | -79.295 | -0.03 | +9.37 |
| Al11 | -79.334 | +0.01 | +4.80 |
| Al12 | -79.377 | +0.05 | +2.20 |

The Madelung potentials are Ewald sums over point charges at the other nuclei. A higher one binds electrons more tightly, but it leaves out the atom's own charge and the shapes of its neighbours, so it need not follow small shifts. Their energy, E = ½ Σ qV, is -3.62 eV per atom with the Bader charges.

Maxima of the density away from the nuclei hold 0.044 electrons per atom, which are counted for no atom.

## Thermal expansion and heat capacity of polymorph S10

The phonons here are calculated in the learned interatomic potential that was used for the structure search.

A harmonic crystal doesn't expand. A real one does because its frequencies change with strain, so that straining it can lower the phonons' free energy at the cost of some elastic energy. Two routes are taken. The first expands to first order about the static structure, which gives every direction. The second finds the least of the free energy over several volumes, which also gives the bulk modulus against temperature, but it keeps the static shape of the cell at each volume. Neither includes the change of frequency that the phonons' own amplitudes bring.

### Polymorph S10

The structure (P1, 60 atoms) was taken from DFT and relaxed again in the learned potential, since phonons need a structure at rest in the forces that are used. Its volume went from 31.938 to 31.308 Å³ per atom, a change of −2.0%, and the furthest that an atom moved within the cell was 0.056 Å. The conventional cell is then a = 3.720, b = 6.567 and c = 80.195 Å, with α = 89.5°, β = 88.7° and γ = 73.5°.

The force constants come from moving each of the 60 atoms of the primitive cell by ±0.02 Å along three axes, in a supercell of 3360 atoms whose shortest repeat is 38.5 Å. On a mesh of 22×12×2 wave vectors, which avoids Γ, the frequencies reach 7.92 THz and average 3.82 THz. As interpolated, the lowest is imaginary, at 0.53i THz, and the 0.15% of the modes that are imaginary or under 0.1 THz are left out of every sum.

The softest interpolated modes were calculated again in supercells that hold their wave vectors, which are given in the conventional cell's reciprocal axes.

| q | Atoms in the supercell | Lowest mode as interpolated (THz) | Calculated directly (THz) |
| --- | --- | --- | --- |
| (0, 1/2, 0) | 120 | 0.60i | 0.60i |

The mesh's modes are spread as follows, per atom of the crystal. Each mode is divided among the elements by their shares of its kinetic energy.

| Frequency (THz) | All | Al | Sr | Y |
| --- | --- | --- | --- | --- |
| 0.00 to 0.26 | 0.0011 | 0.0000 | 0.0007 | 0.0004 |
| 0.26 to 0.53 | 0.0071 | 0.0002 | 0.0044 | 0.0025 |
| 0.53 to 0.79 | 0.0126 | 0.0005 | 0.0063 | 0.0057 |
| 0.79 to 1.06 | 0.0314 | 0.0012 | 0.0176 | 0.0125 |
| 1.06 to 1.32 | 0.0458 | 0.0021 | 0.0220 | 0.0216 |
| 1.32 to 1.58 | 0.0721 | 0.0042 | 0.0264 | 0.0415 |
| 1.58 to 1.85 | 0.1154 | 0.0074 | 0.0347 | 0.0733 |
| 1.85 to 2.11 | 0.1551 | 0.0103 | 0.0451 | 0.0997 |
| 2.11 to 2.38 | 0.2047 | 0.0122 | 0.0510 | 0.1415 |
| 2.38 to 2.64 | 0.2056 | 0.0106 | 0.0359 | 0.1591 |
| 2.64 to 2.91 | 0.2076 | 0.0094 | 0.0320 | 0.1661 |
| 2.91 to 3.17 | 0.2110 | 0.0082 | 0.0343 | 0.1686 |
| 3.17 to 3.43 | 0.2244 | 0.0073 | 0.0394 | 0.1777 |
| 3.43 to 3.70 | 0.2129 | 0.0061 | 0.0383 | 0.1684 |
| 3.70 to 3.96 | 0.2020 | 0.0051 | 0.0279 | 0.1690 |
| 3.96 to 4.23 | 0.2069 | 0.0040 | 0.0207 | 0.1823 |
| 4.23 to 4.49 | 0.1403 | 0.0021 | 0.0066 | 0.1317 |
| 4.49 to 4.75 | 0.0657 | 0.0011 | 0.0015 | 0.0631 |
| 4.75 to 5.02 | 0.0549 | 0.0009 | 0.0002 | 0.0539 |
| 5.02 to 5.28 | 0.0183 | 0.0002 | 0.0001 | 0.0181 |
| 5.28 to 5.55 | 0.0006 | 0.0000 | 0.0000 | 0.0006 |
| 5.55 to 5.81 | 0.0128 | 0.0113 | 0.0001 | 0.0014 |
| 5.81 to 6.08 | 0.0279 | 0.0245 | 0.0002 | 0.0032 |
| 6.08 to 6.34 | 0.0629 | 0.0530 | 0.0001 | 0.0098 |
| 6.34 to 6.60 | 0.0389 | 0.0320 | 0.0000 | 0.0069 |
| 6.60 to 6.87 | 0.0830 | 0.0705 | 0.0000 | 0.0124 |
| 6.87 to 7.13 | 0.1626 | 0.1396 | 0.0001 | 0.0230 |
| 7.13 to 7.40 | 0.1208 | 0.1007 | 0.0001 | 0.0201 |
| 7.40 to 7.66 | 0.0598 | 0.0498 | 0.0000 | 0.0101 |
| 7.66 to 7.92 | 0.0313 | 0.0256 | 0.0000 | 0.0058 |

#### Heat capacity and entropy

With x = hν/kT, a mode adds k·x²eˣ/(eˣ − 1)² to the heat capacity, k[x/(eˣ − 1) − ln(1 − e⁻ˣ)] to the entropy, and hν/2 + kT ln(1 − e⁻ˣ) to the free energy. These are averaged over the mesh, and given per atom. The mean square frequency is 17.79 THz², which corresponds to a Debye temperature of (h/k)·√(5⟨ν²⟩/3) = 261 K.

| T (K) | Free energy (meV) | Energy (meV) | Entropy (k) | Cv (k) | Cv (J/(g K)) |
| --- | --- | --- | --- | --- | --- |
| 0 | 23.67 | 23.67 | 0.0000 | 0.0000 | 0.0000 |
| 30 | 23.50 | 24.13 | 0.2404 | 0.5857 | 0.0638 |
| 40 | 23.20 | 24.79 | 0.4609 | 0.9607 | 0.1047 |
| 50 | 22.70 | 25.77 | 0.7119 | 1.2921 | 0.1408 |
| 75 | 20.47 | 29.25 | 1.3590 | 1.8898 | 0.2059 |
| 100 | 16.88 | 33.74 | 1.9560 | 2.2475 | 0.2448 |
| 125 | 12.09 | 38.83 | 2.4829 | 2.4660 | 0.2686 |
| 150 | 6.23 | 44.31 | 2.9457 | 2.6050 | 0.2838 |
| 200 | −8.19 | 55.91 | 3.7192 | 2.7613 | 0.3008 |
| 250 | −25.61 | 68.00 | 4.3449 | 2.8408 | 0.3095 |
| 300 | −45.48 | 80.34 | 4.8672 | 2.8862 | 0.3144 |
| 350 | −67.44 | 92.84 | 5.3143 | 2.9143 | 0.3175 |
| 400 | −91.20 | 105.44 | 5.7048 | 2.9329 | 0.3195 |
| 450 | −116.54 | 118.11 | 6.0510 | 2.9458 | 0.3209 |
| 500 | −143.29 | 130.82 | 6.3619 | 2.9551 | 0.3219 |
| 600 | −200.51 | 156.34 | 6.9018 | 2.9673 | 0.3232 |
| 700 | −262.01 | 181.95 | 7.3599 | 2.9747 | 0.3240 |
| 800 | −327.18 | 207.60 | 7.7574 | 2.9795 | 0.3246 |
| 900 | −395.57 | 233.30 | 8.1085 | 2.9829 | 0.3249 |
| 1000 | −466.82 | 259.01 | 8.4230 | 2.9852 | 0.3252 |

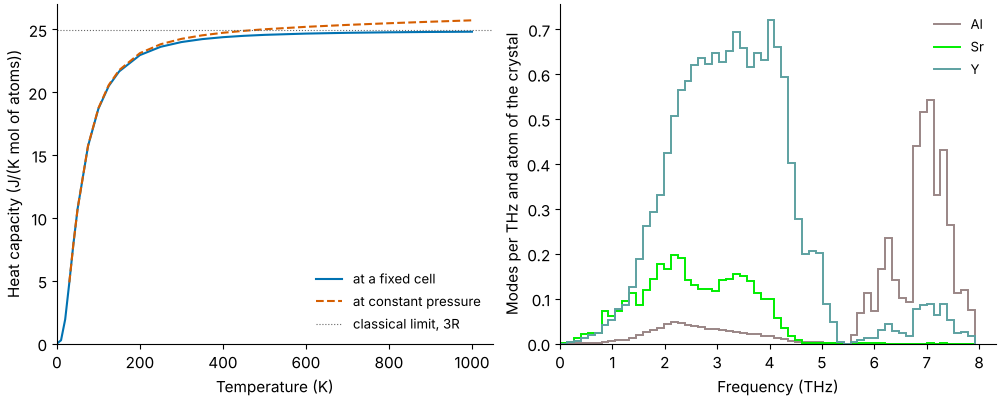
The lattice's heat capacity in S10 (left), and the density of the phonons from which it comes, divided among the elements by their shares of each mode's kinetic energy (right).

#### Stiffness

The cell was strained by ±0.6% in each of the six Voigt directions, with shears as engineering strains, and its atoms were relaxed each time. x, y and z are the Cartesian axes in which the conventional cell's unit vectors are a = (1.000, 0.000, 0.000), b = (0.283, 0.959, 0.000), c = (0.023, 0.002, 1.000). Stresses are in GPa, and positive in tension.

| Strain | xx | yy | zz | yz | xz | xy | Energy (meV/atom) | Largest shift (Å) |
| --- | --- | --- | --- | --- | --- | --- | --- | --- |
| +xx | 0.401 | 0.164 | 0.136 | −0.002 | 0.000 | 0.000 | 0.234 | 0.035 |
| −xx | −0.417 | −0.165 | −0.139 | 0.001 | 0.000 | 0.000 | 0.241 | 0.036 |
| +yy | 0.162 | 0.416 | 0.120 | −0.044 | 0.000 | 0.000 | 0.242 | 0.023 |
| −yy | −0.167 | −0.425 | −0.125 | 0.045 | 0.000 | 0.000 | 0.247 | 0.023 |
| +zz | 0.134 | 0.121 | 0.337 | 0.041 | 0.000 | 0.000 | 0.197 | 0.042 |
| −zz | −0.139 | −0.124 | −0.347 | −0.043 | 0.000 | 0.000 | 0.201 | 0.041 |
| +yz | −0.002 | −0.045 | 0.042 | 0.117 | 0.000 | 0.000 | 0.069 | 0.037 |
| −yz | 0.001 | 0.044 | −0.042 | −0.117 | 0.000 | 0.000 | 0.067 | 0.038 |
| +xz | 0.000 | −0.001 | −0.002 | 0.000 | 0.121 | −0.025 | 0.071 | 0.073 |
| −xz | 0.000 | −0.001 | −0.002 | 0.000 | −0.121 | 0.025 | 0.071 | 0.073 |
| +xy | −0.001 | −0.002 | −0.001 | 0.000 | −0.025 | 0.214 | 0.124 | 0.014 |
| −xy | −0.001 | −0.002 | −0.001 | 0.000 | 0.025 | −0.214 | 0.124 | 0.014 |

Each column of the stiffness is the difference between two such stresses over 0.012. So C₁₁ = (0.401 − (−0.417))/0.012 = 68.2 GPa. Making the matrix symmetric and giving it the relaxed structure's symmetry changes no entry by more than 0.1 GPa.

| C (GPa) | xx | yy | zz | yz | xz | xy |
| --- | --- | --- | --- | --- | --- | --- |
| xx | 68.2 | 27.4 | 22.8 | −0.3 | 0.0 | 0.0 |
| yy | 27.4 | 70.1 | 20.5 | −7.4 | 0.0 | 0.0 |
| zz | 22.8 | 20.5 | 57.0 | 7.0 | 0.0 | 0.0 |
| yz | −0.3 | −7.4 | 7.0 | 19.5 | 0.0 | 0.0 |
| xz | 0.0 | 0.0 | 0.0 | 0.0 | 20.1 | −4.1 |
| xy | 0.0 | 0.0 | 0.0 | 0.0 | −4.1 | 35.7 |

Its least eigenvalue is 15.7 GPa, so it resists every strain. Its inverse is the compliance S, and one over the sum of S's upper left nine entries is the static bulk modulus under even pressure, 36.8 GPa.

#### Grüneisen parameters

The force constants were calculated again in each of the twelve strained cells. A mode with eigenvector e and angular frequency ω then has γᵢ = −⟨e|∂D/∂εᵢ|e⟩/(2ω²) = −∂ln ω/∂εᵢ, where D is the dynamical matrix, and its volume parameter is the mean of γ along x, y and z. The optical modes at Γ are these. Each tensor is given the relaxed structure's symmetry, since a supercell can have less. Modes within 0.005 THz share their mean.

| Mode | THz | Mostly | γ xx | γ yy | γ zz | γ volume |
| --- | --- | --- | --- | --- | --- | --- |
| 4 | 0.23 | Y 82% | −0.98 | 0.47 | 4.19 | 1.23 |
| 5 | 0.24 | Y 82% | 0.60 | 0.48 | −0.17 | 0.30 |
| 6 | 0.29 | Y 70% | 1.05 | 0.83 | −0.41 | 0.49 |
| 7 | 0.35 | Y 71% | 0.17 | 0.98 | 2.20 | 1.12 |
| 8 | 0.42 | Y 83% | 1.86 | 0.63 | 2.64 | 1.71 |
| 9 | 0.47 | Y 75% | 1.41 | 0.02 | −1.61 | −0.06 |
| 10 | 0.52 | Y 71% | 0.54 | −0.28 | 2.49 | 0.91 |
| 11 | 0.61 | Y 75% | −0.60 | 0.77 | −0.04 | 0.05 |
| 12 | 0.62 | Sr 53% | −0.14 | 0.54 | 1.66 | 0.69 |
| 13 | 0.68 | Y 61% | 0.36 | 0.92 | 2.06 | 1.11 |
| 14 | 0.74 | Y 81% | 0.01 | 0.81 | 0.02 | 0.28 |
| 15 | 0.87 | Y 55% | −0.07 | 1.32 | 0.54 | 0.60 |
| 16 | 0.87 | Y 53% | −0.07 | 1.32 | 0.54 | 0.60 |
| 17 | 0.91 | Sr 52% | −0.27 | 1.04 | 2.07 | 0.95 |
| 18 | 0.97 | Y 60% | 0.75 | 0.27 | 2.14 | 1.05 |
| 19 | 1.01 | Y 70% | 0.56 | −0.10 | 2.02 | 0.83 |
| 20 | 1.03 | Sr 65% | −1.13 | 1.86 | 1.65 | 0.79 |
| 21 | 1.04 | Y 73% | −0.39 | 1.21 | 0.18 | 0.34 |
| 22 | 1.06 | Sr 92% | −3.10 | 3.35 | −0.98 | −0.24 |
| 23 | 1.09 | Y 77% | −0.16 | 2.08 | −0.24 | 0.56 |
| 24 | 1.14 | Sr 79% | −1.25 | 1.24 | 1.62 | 0.54 |
| 25 | 1.25 | Sr 76% | −0.77 | 1.71 | 2.87 | 1.27 |
| 26 | 1.29 | Y 59% | 0.05 | 0.92 | 1.47 | 0.81 |
| 27 | 1.31 | Y 62% | −0.07 | 1.49 | 0.16 | 0.53 |
| 28 | 1.39 | Y 76% | 0.91 | 0.08 | 2.71 | 1.23 |
| 29 | 1.43 | Sr 54% | 0.07 | 2.13 | −0.25 | 0.65 |
| 30 | 1.47 | Y 53% | 0.21 | 0.59 | 2.16 | 0.99 |
| 31 | 1.48 | Sr 49% | 0.21 | 0.59 | 2.16 | 0.99 |
| 32 | 1.50 | Y 63% | 0.01 | 1.01 | 1.86 | 0.96 |
| 33 | 1.60 | Y 81% | −0.63 | 1.92 | 0.36 | 0.55 |
| 34 | 1.64 | Y 70% | −0.15 | 1.93 | −0.16 | 0.54 |
| 35 | 1.73 | Sr 51% | −0.37 | 1.13 | 1.80 | 0.85 |
| 36 | 1.77 | Y 54% | −0.30 | 1.09 | 1.88 | 0.89 |
| 37 | 1.81 | Y 56% | 0.27 | 0.00 | 2.25 | 0.84 |
| 38 | 1.85 | Y 49% | −0.42 | 1.16 | 2.11 | 0.95 |
| 39 | 1.92 | Y 66% | 0.38 | −0.21 | 2.58 | 0.92 |
| 40 | 1.95 | Sr 63% | 0.00 | 1.11 | 2.00 | 1.04 |
| 41 | 2.01 | Y 69% | −0.24 | 0.51 | −0.08 | 0.06 |
| 42 | 2.03 | Y 80% | −0.48 | 0.32 | 0.30 | 0.05 |
| 43 | 2.08 | Y 76% | −0.43 | 0.52 | 0.49 | 0.19 |
| 44 | 2.11 | Y 63% | −0.70 | 0.04 | 1.88 | 0.41 |
| 45 | 2.14 | Y 76% | −1.21 | 0.21 | 1.28 | 0.09 |
| 46 | 2.19 | Y 83% | −0.54 | 0.35 | 1.11 | 0.30 |
| 47 | 2.20 | Y 95% | 0.60 | 0.74 | 1.31 | 0.88 |
| 48 | 2.21 | Y 65% | 0.11 | 0.26 | 1.68 | 0.68 |
| 49 | 2.22 | Y 85% | 0.54 | 0.79 | 1.20 | 0.84 |
| 50 | 2.24 | Y 60% | −0.27 | 0.97 | 0.78 | 0.49 |
| 51 | 2.27 | Y 61% | 1.09 | 1.05 | 2.42 | 1.52 |
| 52 | 2.30 | Y 64% | −0.68 | 0.40 | 1.51 | 0.41 |
| 53 | 2.32 | Y 93% | 0.49 | 0.73 | 0.98 | 0.73 |
| 54 | 2.35 | Y 97% | 1.39 | 1.02 | 0.42 | 0.94 |
| 55 | 2.35 | Y 68% | −0.13 | 0.84 | 1.14 | 0.62 |
| 56 | 2.40 | Y 63% | −0.37 | 0.34 | 1.79 | 0.59 |
| 57 | 2.45 | Y 81% | 0.27 | 0.55 | 1.17 | 0.66 |
| 58 | 2.46 | Y 98% | 0.27 | 0.55 | 1.17 | 0.66 |
| 59 | 2.48 | Y 99% | 1.18 | 0.95 | 0.46 | 0.86 |
| 60 | 2.49 | Y 60% | 0.68 | 1.33 | 0.52 | 0.84 |
| 61 | 2.49 | Y 96% | 0.68 | 1.33 | 0.52 | 0.84 |
| 62 | 2.50 | Y 98% | 1.22 | 0.99 | 0.75 | 0.98 |
| 63 | 2.51 | Sr 55% | 0.35 | 1.49 | 0.37 | 0.74 |
| 64 | 2.53 | Y 69% | −0.01 | 0.77 | 1.31 | 0.69 |
| 65 | 2.54 | Y 99% | 1.43 | 0.79 | 0.70 | 0.97 |
| 66 | 2.61 | Sr 51% | 0.81 | 1.48 | 1.39 | 1.22 |
| 67 | 2.61 | Y 75% | −0.12 | 0.50 | 1.15 | 0.51 |
| 68 | 2.64 | Y 99% | 1.59 | 0.77 | 0.65 | 1.00 |
| 69 | 2.66 | Y 98% | 0.46 | 0.80 | 0.90 | 0.72 |
| 70 | 2.67 | Y 85% | 0.46 | 0.80 | 0.90 | 0.72 |
| 71 | 2.67 | Y 97% | 0.46 | 0.80 | 0.90 | 0.72 |
| 72 | 2.68 | Y 58% | 1.05 | 1.04 | 2.22 | 1.44 |
| 73 | 2.71 | Y 98% | 0.90 | 0.83 | 0.90 | 0.88 |
| 74 | 2.72 | Y 55% | 0.68 | 0.65 | 2.00 | 1.11 |
| 75 | 2.74 | Y 72% | 0.85 | 1.05 | 1.19 | 1.03 |
| 76 | 2.77 | Y 95% | 0.45 | 0.59 | 1.13 | 0.72 |
| 77 | 2.79 | Y 70% | 0.06 | 0.17 | 1.71 | 0.64 |
| 78 | 2.86 | Y 61% | 0.57 | 1.01 | 1.27 | 0.95 |
| 79 | 2.88 | Y 80% | 0.38 | 0.89 | 1.15 | 0.81 |
| 80 | 2.90 | Y 99% | 0.52 | 0.92 | 0.86 | 0.77 |
| 81 | 2.92 | Y 77% | 0.90 | 0.87 | 1.68 | 1.15 |
| 82 | 2.94 | Y 97% | 0.42 | 0.87 | 0.91 | 0.73 |
| 83 | 2.98 | Y 68% | 0.51 | 1.21 | 0.91 | 0.88 |
| 84 | 3.03 | Y 74% | 0.57 | 0.95 | 1.52 | 1.01 |
| 85 | 3.05 | Y 99% | 1.14 | 0.15 | 1.14 | 0.81 |
| 86 | 3.06 | Y 99% | 1.03 | 0.15 | 0.90 | 0.69 |
| 87 | 3.10 | Y 54% | 0.69 | 1.38 | 1.27 | 1.11 |
| 88 | 3.16 | Y 84% | 0.25 | 0.51 | 1.46 | 0.74 |
| 89 | 3.23 | Y 72% | 0.51 | 0.60 | 1.75 | 0.95 |
| 90 | 3.25 | Y 82% | 0.37 | 0.91 | 1.28 | 0.86 |
| 91 | 3.36 | Y 80% | 0.48 | 0.75 | 1.51 | 0.91 |
| 92 | 3.36 | Y 80% | 0.48 | 0.75 | 1.51 | 0.91 |
| 93 | 3.38 | Y 89% | 0.47 | 0.68 | 1.31 | 0.82 |
| 94 | 3.41 | Y 75% | 0.23 | 0.85 | 1.62 | 0.90 |
| 95 | 3.43 | Y 99% | 0.32 | 1.15 | 0.75 | 0.74 |
| 96 | 3.49 | Y 56% | 0.46 | 1.17 | 1.57 | 1.07 |
| 97 | 3.50 | Y 69% | 0.46 | 1.17 | 1.57 | 1.07 |
| 98 | 3.54 | Y 99% | 0.49 | 1.17 | 0.84 | 0.83 |
| 99 | 3.55 | Y 100% | 0.33 | 0.93 | 1.10 | 0.79 |
| 100 | 3.55 | Y 81% | 0.33 | 0.93 | 1.10 | 0.79 |
| 101 | 3.58 | Y 97% | 0.08 | 1.31 | 0.91 | 0.77 |
| 102 | 3.58 | Y 87% | 0.08 | 1.31 | 0.91 | 0.77 |
| 103 | 3.59 | Y 75% | 0.09 | 1.27 | 1.32 | 0.89 |
| 104 | 3.61 | Y 99% | 0.46 | 1.04 | 0.72 | 0.74 |
| 105 | 3.62 | Y 62% | 0.21 | 1.11 | 1.59 | 0.97 |
| 106 | 3.65 | Y 86% | 0.06 | 1.07 | 1.22 | 0.79 |
| 107 | 3.66 | Y 88% | −0.16 | 0.55 | 1.83 | 0.74 |
| 108 | 3.69 | Y 98% | 0.33 | 1.55 | 1.06 | 0.98 |
| 109 | 3.69 | Sr 49% | 0.33 | 1.55 | 1.06 | 0.98 |
| 110 | 3.71 | Y 99% | 0.17 | 1.26 | 0.81 | 0.75 |
| 111 | 3.74 | Y 74% | 0.37 | 1.57 | 1.05 | 1.00 |
| 112 | 3.78 | Y 68% | 0.43 | 1.28 | 1.66 | 1.12 |
| 113 | 3.84 | Y 87% | 0.03 | 1.62 | 1.11 | 0.92 |
| 114 | 3.85 | Y 81% | 0.06 | 1.62 | 1.23 | 0.97 |
| 115 | 3.89 | Y 91% | 0.29 | 1.78 | 0.81 | 0.96 |
| 116 | 3.90 | Y 89% | 0.43 | 1.83 | 0.73 | 1.00 |
| 117 | 3.92 | Y 99% | 0.09 | 1.02 | 0.87 | 0.66 |
| 118 | 3.93 | Y 87% | 0.42 | 1.90 | 0.75 | 1.02 |
| 119 | 3.98 | Y 99% | 0.22 | 0.90 | 0.75 | 0.62 |
| 120 | 3.99 | Y 99% | 0.22 | 0.90 | 0.75 | 0.62 |
| 121 | 4.01 | Y 96% | 0.58 | 2.04 | 0.47 | 1.03 |
| 122 | 4.03 | Y 90% | 0.54 | 1.59 | 0.73 | 0.95 |
| 123 | 4.04 | Y 95% | 0.51 | 1.61 | 0.79 | 0.97 |
| 124 | 4.05 | Y 92% | 0.63 | 1.68 | 0.79 | 1.03 |
| 125 | 4.08 | Y 94% | 0.78 | 1.67 | 0.78 | 1.08 |
| 126 | 4.09 | Y 91% | 0.78 | 1.67 | 0.78 | 1.08 |
| 127 | 4.13 | Y 95% | 0.39 | 2.14 | 0.68 | 1.07 |
| 128 | 4.16 | Y 93% | 0.47 | 1.65 | 0.85 | 0.99 |
| 129 | 4.20 | Y 94% | 0.57 | 1.87 | 0.63 | 1.02 |
| 130 | 4.22 | Y 94% | 0.74 | 1.03 | 0.85 | 0.87 |
| 131 | 4.27 | Y 100% | 0.09 | 0.82 | 0.69 | 0.53 |
| 132 | 4.33 | Y 91% | 0.40 | 0.79 | 1.57 | 0.92 |
| 133 | 4.35 | Y 100% | 0.27 | 0.80 | 0.61 | 0.56 |
| 134 | 4.40 | Y 97% | 0.10 | 0.83 | 1.64 | 0.85 |
| 135 | 4.41 | Y 98% | 0.67 | 1.96 | 0.82 | 1.15 |
| 136 | 4.44 | Y 99% | 0.60 | 1.85 | 0.81 | 1.09 |
| 137 | 4.47 | Y 91% | 0.67 | 2.24 | 0.75 | 1.22 |
| 138 | 4.52 | Y 95% | 0.25 | 1.22 | 1.45 | 0.97 |
| 139 | 4.53 | Y 95% | 0.23 | 1.33 | 1.50 | 1.02 |
| 140 | 4.64 | Y 95% | 0.43 | 0.96 | 1.33 | 0.90 |
| 141 | 4.77 | Y 96% | 0.26 | 0.71 | 1.32 | 0.76 |
| 142 | 4.90 | Y 98% | −0.03 | 0.17 | 1.62 | 0.59 |
| 143 | 5.14 | Y 98% | 0.08 | 0.43 | 1.36 | 0.62 |
| 144 | 5.26 | Y 98% | 0.16 | 0.45 | 1.33 | 0.64 |
| 145 | 5.62 | Al 88% | 1.58 | 0.34 | 2.07 | 1.33 |
| 146 | 5.67 | Al 93% | 1.71 | 0.22 | 1.98 | 1.31 |
| 147 | 6.07 | Al 89% | 1.65 | −0.06 | 1.88 | 1.16 |
| 148 | 6.07 | Al 76% | 1.65 | −0.06 | 1.88 | 1.16 |
| 149 | 6.12 | Al 78% | 1.49 | 0.50 | 1.53 | 1.17 |
| 150 | 6.32 | Al 75% | 1.37 | −0.17 | 1.83 | 1.01 |
| 151 | 6.36 | Al 73% | 1.86 | 0.24 | 1.86 | 1.32 |
| 152 | 6.48 | Al 75% | 1.73 | 0.03 | 1.63 | 1.13 |
| 153 | 6.54 | Al 79% | 2.13 | 0.70 | 0.91 | 1.24 |
| 154 | 6.69 | Al 81% | 1.78 | 1.59 | 0.32 | 1.23 |
| 155 | 6.73 | Al 80% | 1.44 | 0.58 | 1.22 | 1.08 |
| 156 | 6.75 | Al 82% | 1.42 | 0.92 | 0.96 | 1.10 |
| 157 | 6.75 | Al 79% | 1.42 | 0.92 | 0.96 | 1.10 |
| 158 | 6.78 | Al 92% | 1.10 | 1.27 | 1.05 | 1.14 |
| 159 | 6.78 | Al 93% | 1.23 | 1.31 | 0.91 | 1.15 |
| 160 | 6.82 | Al 81% | 1.61 | 0.40 | 1.05 | 1.02 |
| 161 | 6.83 | Al 92% | 1.08 | 1.26 | 1.04 | 1.13 |
| 162 | 6.86 | Al 85% | 1.37 | 1.42 | 0.72 | 1.17 |
| 163 | 6.87 | Al 90% | 1.37 | 1.42 | 0.72 | 1.17 |
| 164 | 6.89 | Al 91% | 1.22 | 1.27 | 0.94 | 1.14 |
| 165 | 6.92 | Al 81% | 1.28 | 1.74 | 0.16 | 1.06 |
| 166 | 6.93 | Al 81% | 1.63 | 1.24 | 0.22 | 1.03 |
| 167 | 6.93 | Al 81% | 1.63 | 1.24 | 0.22 | 1.03 |
| 168 | 6.95 | Al 92% | 1.26 | 1.12 | 0.78 | 1.06 |
| 169 | 6.95 | Al 92% | 1.40 | 1.38 | 0.78 | 1.18 |
| 170 | 6.98 | Al 91% | 1.49 | 1.58 | 0.57 | 1.22 |
| 171 | 6.99 | Al 86% | 1.49 | 1.58 | 0.57 | 1.22 |
| 172 | 6.99 | Al 89% | 1.49 | 1.58 | 0.57 | 1.22 |
| 173 | 7.00 | Al 92% | 1.28 | 1.03 | 0.95 | 1.09 |
| 174 | 7.01 | Al 93% | 1.36 | 1.24 | 0.82 | 1.14 |
| 175 | 7.07 | Al 93% | 1.33 | 1.16 | 0.73 | 1.07 |
| 176 | 7.16 | Al 80% | 1.43 | 0.97 | 0.44 | 0.95 |
| 177 | 7.16 | Al 81% | 1.43 | 0.97 | 0.44 | 0.95 |
| 178 | 7.25 | Al 82% | 1.75 | 1.64 | −0.03 | 1.12 |
| 179 | 7.26 | Al 83% | 1.75 | 1.64 | −0.03 | 1.12 |
| 180 | 7.31 | Al 81% | 1.81 | 1.50 | 0.09 | 1.14 |

Over the whole mesh, with the branches numbered by frequency at each wave vector:

| Branch | Range (THz) | Mean γ | Its standard deviation | Heat capacity at 300 K (k) | Mostly |
| --- | --- | --- | --- | --- | --- |
| 1 | 0.53i to 1.16 | 9.80 | 32.77 | 0.727 | Sr 88% |
| 2 | 0.20 to 1.22 | 0.89 | 1.10 | 0.998 | Sr 79% |
| 3 | 0.25 to 1.38 | 1.70 | 1.01 | 0.997 | Sr 74% |
| 4 | 0.28 to 1.63 | 0.83 | 0.51 | 0.996 | Y 61% |
| 5 | 0.34 to 1.72 | 0.61 | 0.42 | 0.996 | Y 70% |
| 6 | 0.35 to 1.88 | 0.54 | 0.50 | 0.995 | Y 65% |
| 7 | 0.40 to 1.92 | 0.75 | 0.40 | 0.995 | Y 55% |
| 8 | 0.47 to 1.96 | 0.77 | 0.38 | 0.995 | Y 57% |
| 9 | 0.50 to 1.97 | 0.80 | 0.38 | 0.995 | Y 56% |
| 10 | 0.54 to 1.98 | 0.70 | 0.28 | 0.994 | Y 62% |
| 11 | 0.63 to 2.04 | 0.78 | 0.31 | 0.994 | Y 64% |
| 12 | 0.69 to 2.08 | 0.83 | 0.43 | 0.994 | Y 61% |
| 13 | 0.74 to 2.10 | 0.73 | 0.26 | 0.994 | Y 62% |
| 14 | 0.77 to 2.12 | 0.77 | 0.29 | 0.994 | Y 62% |
| 15 | 0.82 to 2.14 | 0.75 | 0.21 | 0.993 | Y 62% |
| 16 | 0.90 to 2.16 | 0.75 | 0.20 | 0.993 | Y 63% |
| 17 | 0.92 to 2.21 | 0.75 | 0.21 | 0.993 | Y 64% |
| 18 | 0.95 to 2.23 | 0.74 | 0.20 | 0.993 | Y 65% |
| 19 | 1.02 to 2.24 | 0.74 | 0.20 | 0.992 | Y 64% |
| 20 | 1.06 to 2.27 | 0.72 | 0.19 | 0.992 | Y 64% |
| 21 | 1.07 to 2.32 | 0.72 | 0.24 | 0.992 | Y 64% |
| 22 | 1.10 to 2.33 | 0.74 | 0.22 | 0.992 | Y 65% |
| 23 | 1.13 to 2.34 | 0.76 | 0.21 | 0.992 | Y 63% |
| 24 | 1.17 to 2.38 | 0.72 | 0.20 | 0.991 | Y 67% |
| 25 | 1.24 to 2.40 | 0.71 | 0.17 | 0.991 | Y 68% |
| 26 | 1.28 to 2.41 | 0.73 | 0.16 | 0.991 | Y 67% |
| 27 | 1.33 to 2.43 | 0.72 | 0.17 | 0.991 | Y 68% |
| 28 | 1.36 to 2.45 | 0.75 | 0.20 | 0.990 | Y 66% |
| 29 | 1.43 to 2.47 | 0.74 | 0.16 | 0.990 | Y 67% |
| 30 | 1.49 to 2.48 | 0.73 | 0.19 | 0.990 | Y 68% |
| 31 | 1.51 to 2.53 | 0.72 | 0.16 | 0.990 | Y 69% |
| 32 | 1.56 to 2.55 | 0.74 | 0.18 | 0.990 | Y 70% |
| 33 | 1.61 to 2.58 | 0.72 | 0.21 | 0.989 | Y 72% |
| 34 | 1.65 to 2.58 | 0.72 | 0.17 | 0.989 | Y 72% |
| 35 | 1.74 to 2.60 | 0.71 | 0.15 | 0.989 | Y 71% |
| 36 | 1.75 to 2.63 | 0.72 | 0.16 | 0.989 | Y 72% |
| 37 | 1.80 to 2.65 | 0.74 | 0.15 | 0.988 | Y 72% |
| 38 | 1.87 to 2.65 | 0.70 | 0.14 | 0.988 | Y 74% |
| 39 | 1.92 to 2.67 | 0.71 | 0.14 | 0.988 | Y 75% |
| 40 | 1.96 to 2.68 | 0.68 | 0.16 | 0.988 | Y 75% |
| 41 | 1.99 to 2.72 | 0.67 | 0.17 | 0.988 | Y 76% |
| 42 | 2.02 to 2.73 | 0.67 | 0.19 | 0.987 | Y 77% |
| 43 | 2.05 to 2.74 | 0.69 | 0.14 | 0.987 | Y 78% |
| 44 | 2.08 to 2.77 | 0.68 | 0.17 | 0.987 | Y 77% |
| 45 | 2.11 to 2.80 | 0.70 | 0.12 | 0.987 | Y 78% |
| 46 | 2.15 to 2.82 | 0.68 | 0.13 | 0.986 | Y 79% |
| 47 | 2.16 to 2.83 | 0.71 | 0.14 | 0.986 | Y 78% |
| 48 | 2.19 to 2.85 | 0.71 | 0.10 | 0.986 | Y 78% |
| 49 | 2.22 to 2.86 | 0.72 | 0.10 | 0.986 | Y 78% |
| 50 | 2.25 to 2.87 | 0.71 | 0.10 | 0.986 | Y 79% |
| 51 | 2.28 to 2.90 | 0.73 | 0.12 | 0.985 | Y 79% |
| 52 | 2.30 to 2.93 | 0.73 | 0.11 | 0.985 | Y 79% |
| 53 | 2.31 to 2.95 | 0.76 | 0.11 | 0.985 | Y 77% |
| 54 | 2.35 to 2.96 | 0.76 | 0.10 | 0.985 | Y 78% |
| 55 | 2.37 to 2.97 | 0.77 | 0.10 | 0.984 | Y 79% |
| 56 | 2.40 to 2.99 | 0.78 | 0.09 | 0.984 | Y 79% |
| 57 | 2.43 to 3.01 | 0.79 | 0.10 | 0.984 | Y 78% |
| 58 | 2.45 to 3.04 | 0.79 | 0.09 | 0.984 | Y 80% |
| 59 | 2.46 to 3.05 | 0.82 | 0.10 | 0.983 | Y 78% |
| 60 | 2.48 to 3.08 | 0.81 | 0.09 | 0.983 | Y 78% |
| 61 | 2.49 to 3.10 | 0.80 | 0.09 | 0.983 | Y 79% |
| 62 | 2.51 to 3.11 | 0.81 | 0.09 | 0.983 | Y 79% |
| 63 | 2.52 to 3.13 | 0.83 | 0.09 | 0.983 | Y 78% |
| 64 | 2.55 to 3.15 | 0.84 | 0.09 | 0.982 | Y 78% |
| 65 | 2.56 to 3.17 | 0.85 | 0.08 | 0.982 | Y 77% |
| 66 | 2.58 to 3.20 | 0.85 | 0.09 | 0.982 | Y 77% |
| 67 | 2.60 to 3.21 | 0.86 | 0.11 | 0.982 | Y 77% |
| 68 | 2.63 to 3.23 | 0.86 | 0.10 | 0.981 | Y 78% |
| 69 | 2.64 to 3.24 | 0.88 | 0.08 | 0.981 | Y 78% |
| 70 | 2.66 to 3.27 | 0.88 | 0.09 | 0.981 | Y 78% |
| 71 | 2.68 to 3.29 | 0.87 | 0.09 | 0.980 | Y 80% |
| 72 | 2.70 to 3.32 | 0.88 | 0.08 | 0.980 | Y 79% |
| 73 | 2.72 to 3.33 | 0.90 | 0.08 | 0.980 | Y 80% |
| 74 | 2.73 to 3.34 | 0.91 | 0.09 | 0.980 | Y 80% |
| 75 | 2.75 to 3.37 | 0.92 | 0.08 | 0.979 | Y 79% |
| 76 | 2.79 to 3.41 | 0.94 | 0.09 | 0.979 | Y 79% |
| 77 | 2.80 to 3.43 | 0.93 | 0.10 | 0.979 | Y 78% |
| 78 | 2.84 to 3.45 | 0.92 | 0.09 | 0.979 | Y 80% |
| 79 | 2.85 to 3.46 | 0.95 | 0.11 | 0.978 | Y 79% |
| 80 | 2.88 to 3.49 | 0.95 | 0.12 | 0.978 | Y 80% |
| 81 | 2.91 to 3.52 | 0.97 | 0.11 | 0.978 | Y 81% |
| 82 | 2.93 to 3.54 | 1.00 | 0.10 | 0.978 | Y 80% |
| 83 | 2.95 to 3.55 | 0.98 | 0.11 | 0.977 | Y 80% |
| 84 | 2.97 to 3.59 | 1.00 | 0.10 | 0.977 | Y 79% |
| 85 | 3.01 to 3.60 | 0.99 | 0.11 | 0.977 | Y 80% |
| 86 | 3.03 to 3.62 | 1.00 | 0.11 | 0.977 | Y 81% |
| 87 | 3.05 to 3.63 | 1.00 | 0.10 | 0.976 | Y 81% |
| 88 | 3.07 to 3.66 | 1.01 | 0.11 | 0.976 | Y 80% |
| 89 | 3.08 to 3.67 | 1.01 | 0.12 | 0.976 | Y 80% |
| 90 | 3.12 to 3.70 | 1.03 | 0.14 | 0.975 | Y 80% |
| 91 | 3.15 to 3.71 | 1.02 | 0.12 | 0.975 | Y 77% |
| 92 | 3.17 to 3.73 | 1.02 | 0.12 | 0.975 | Y 79% |
| 93 | 3.19 to 3.74 | 1.05 | 0.12 | 0.975 | Y 77% |
| 94 | 3.20 to 3.78 | 1.03 | 0.12 | 0.974 | Y 78% |
| 95 | 3.22 to 3.79 | 1.04 | 0.12 | 0.974 | Y 78% |
| 96 | 3.23 to 3.82 | 1.05 | 0.09 | 0.974 | Y 76% |
| 97 | 3.25 to 3.84 | 1.05 | 0.12 | 0.973 | Y 74% |
| 98 | 3.26 to 3.86 | 1.03 | 0.10 | 0.973 | Y 77% |
| 99 | 3.28 to 3.89 | 1.05 | 0.11 | 0.973 | Y 73% |
| 100 | 3.30 to 3.91 | 1.05 | 0.10 | 0.972 | Y 73% |
| 101 | 3.32 to 3.92 | 1.08 | 0.12 | 0.972 | Y 75% |
| 102 | 3.35 to 3.94 | 1.08 | 0.11 | 0.972 | Y 72% |
| 103 | 3.38 to 3.95 | 1.09 | 0.10 | 0.972 | Y 76% |
| 104 | 3.41 to 3.97 | 1.07 | 0.12 | 0.971 | Y 79% |
| 105 | 3.43 to 3.98 | 1.09 | 0.12 | 0.971 | Y 79% |
| 106 | 3.46 to 4.00 | 1.09 | 0.11 | 0.971 | Y 81% |
| 107 | 3.49 to 4.02 | 1.06 | 0.12 | 0.970 | Y 76% |
| 108 | 3.50 to 4.03 | 1.05 | 0.09 | 0.970 | Y 81% |
| 109 | 3.51 to 4.05 | 1.04 | 0.10 | 0.970 | Y 82% |
| 110 | 3.54 to 4.06 | 1.05 | 0.10 | 0.969 | Y 81% |
| 111 | 3.55 to 4.07 | 1.03 | 0.10 | 0.969 | Y 86% |
| 112 | 3.56 to 4.08 | 1.05 | 0.10 | 0.969 | Y 87% |
| 113 | 3.58 to 4.10 | 1.06 | 0.10 | 0.969 | Y 86% |
| 114 | 3.59 to 4.12 | 1.03 | 0.06 | 0.968 | Y 88% |
| 115 | 3.62 to 4.14 | 1.04 | 0.05 | 0.968 | Y 86% |
| 116 | 3.69 to 4.17 | 1.05 | 0.06 | 0.967 | Y 89% |
| 117 | 3.71 to 4.19 | 1.01 | 0.10 | 0.967 | Y 89% |
| 118 | 3.73 to 4.21 | 1.00 | 0.11 | 0.966 | Y 93% |
| 119 | 3.78 to 4.22 | 1.00 | 0.12 | 0.966 | Y 92% |
| 120 | 3.80 to 4.24 | 1.04 | 0.07 | 0.966 | Y 92% |
| 121 | 3.84 to 4.25 | 1.03 | 0.07 | 0.965 | Y 93% |
| 122 | 3.86 to 4.27 | 1.03 | 0.07 | 0.965 | Y 92% |
| 123 | 3.88 to 4.28 | 1.04 | 0.06 | 0.965 | Y 92% |
| 124 | 3.91 to 4.30 | 1.02 | 0.06 | 0.965 | Y 92% |
| 125 | 3.93 to 4.31 | 0.99 | 0.07 | 0.964 | Y 93% |
| 126 | 3.95 to 4.32 | 0.97 | 0.08 | 0.964 | Y 93% |
| 127 | 3.98 to 4.33 | 1.00 | 0.08 | 0.963 | Y 94% |
| 128 | 3.99 to 4.34 | 0.99 | 0.10 | 0.963 | Y 95% |
| 129 | 4.05 to 4.36 | 0.99 | 0.10 | 0.963 | Y 94% |
| 130 | 4.11 to 4.37 | 0.99 | 0.12 | 0.962 | Y 95% |
| 131 | 4.17 to 4.39 | 0.94 | 0.12 | 0.962 | Y 95% |
| 132 | 4.20 to 4.40 | 0.97 | 0.14 | 0.961 | Y 95% |
| 133 | 4.26 to 4.43 | 0.93 | 0.10 | 0.960 | Y 95% |
| 134 | 4.32 to 4.45 | 0.91 | 0.07 | 0.960 | Y 94% |
| 135 | 4.35 to 4.55 | 0.94 | 0.07 | 0.959 | Y 96% |
| 136 | 4.36 to 4.60 | 0.94 | 0.07 | 0.958 | Y 96% |
| 137 | 4.40 to 4.66 | 0.89 | 0.07 | 0.957 | Y 96% |
| 138 | 4.49 to 4.71 | 0.89 | 0.05 | 0.956 | Y 96% |
| 139 | 4.50 to 4.73 | 0.87 | 0.09 | 0.956 | Y 96% |
| 140 | 4.65 to 4.83 | 0.78 | 0.08 | 0.953 | Y 98% |
| 141 | 4.77 to 4.89 | 0.76 | 0.09 | 0.952 | Y 97% |
| 142 | 4.86 to 4.95 | 0.73 | 0.11 | 0.950 | Y 98% |
| 143 | 4.89 to 5.17 | 0.75 | 0.14 | 0.948 | Y 99% |
| 144 | 4.96 to 5.29 | 0.76 | 0.14 | 0.946 | Y 99% |
| 145 | 5.63 to 5.88 | 1.36 | 0.04 | 0.932 | Al 88% |
| 146 | 5.67 to 5.98 | 1.38 | 0.04 | 0.930 | Al 91% |
| 147 | 6.01 to 6.24 | 1.28 | 0.07 | 0.924 | Al 84% |
| 148 | 6.07 to 6.24 | 1.22 | 0.06 | 0.923 | Al 85% |
| 149 | 6.12 to 6.32 | 1.13 | 0.07 | 0.921 | Al 87% |
| 150 | 6.28 to 6.43 | 1.01 | 0.07 | 0.919 | Al 83% |
| 151 | 6.30 to 6.46 | 1.21 | 0.07 | 0.918 | Al 82% |
| 152 | 6.36 to 6.60 | 1.16 | 0.02 | 0.915 | Al 81% |
| 153 | 6.53 to 6.65 | 1.24 | 0.01 | 0.912 | Al 84% |
| 154 | 6.69 to 6.78 | 1.13 | 0.11 | 0.908 | Al 85% |
| 155 | 6.73 to 6.80 | 1.06 | 0.08 | 0.908 | Al 84% |
| 156 | 6.75 to 6.81 | 1.08 | 0.08 | 0.907 | Al 84% |
| 157 | 6.75 to 6.94 | 1.11 | 0.02 | 0.905 | Al 84% |
| 158 | 6.77 to 6.96 | 1.08 | 0.05 | 0.905 | Al 85% |
| 159 | 6.78 to 7.03 | 1.14 | 0.03 | 0.903 | Al 86% |
| 160 | 6.82 to 7.04 | 1.04 | 0.07 | 0.903 | Al 86% |
| 161 | 6.83 to 7.09 | 1.09 | 0.05 | 0.902 | Al 85% |
| 162 | 6.86 to 7.09 | 1.10 | 0.04 | 0.902 | Al 86% |
| 163 | 6.87 to 7.18 | 1.16 | 0.05 | 0.901 | Al 86% |
| 164 | 6.88 to 7.29 | 1.11 | 0.04 | 0.899 | Al 85% |
| 165 | 6.92 to 7.34 | 1.08 | 0.04 | 0.899 | Al 83% |
| 166 | 6.93 to 7.40 | 1.08 | 0.04 | 0.898 | Al 84% |
| 167 | 6.94 to 7.41 | 1.09 | 0.04 | 0.897 | Al 84% |
| 168 | 6.95 to 7.42 | 1.08 | 0.05 | 0.896 | Al 85% |
| 169 | 6.96 to 7.42 | 1.09 | 0.06 | 0.896 | Al 85% |
| 170 | 6.98 to 7.45 | 1.11 | 0.07 | 0.895 | Al 86% |
| 171 | 6.98 to 7.48 | 1.12 | 0.04 | 0.895 | Al 86% |
| 172 | 6.99 to 7.61 | 1.06 | 0.07 | 0.894 | Al 85% |
| 173 | 7.00 to 7.70 | 1.06 | 0.07 | 0.893 | Al 85% |
| 174 | 7.01 to 7.73 | 1.09 | 0.06 | 0.892 | Al 85% |
| 175 | 7.07 to 7.78 | 1.05 | 0.08 | 0.891 | Al 84% |
| 176 | 7.16 to 7.79 | 1.01 | 0.04 | 0.890 | Al 82% |
| 177 | 7.16 to 7.84 | 0.99 | 0.06 | 0.890 | Al 82% |
| 178 | 7.26 to 7.88 | 1.11 | 0.03 | 0.888 | Al 81% |
| 179 | 7.26 to 7.89 | 1.07 | 0.04 | 0.888 | Al 81% |
| 180 | 7.32 to 7.92 | 1.02 | 0.11 | 0.886 | Al 82% |

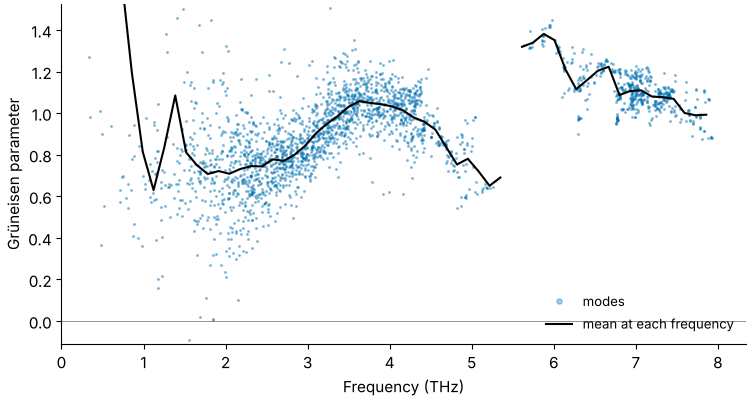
The volume Grüneisen parameters of 2,500 modes of S10 picked at random from the mesh, of which 19 lie outside the plot. A positive one softens as the crystal swells. Modes with a negative one hold 0.3% of the heat capacity at 300 K.

#### Expansion to first order

Warming at a fixed cell builds up a thermal pressure, positive in compression, whose slope with temperature is Σ c·γᵢ/V over the modes, where c is a mode's heat capacity. Letting the cell yield turns that into α = S·Σ c·γ/V. At 300 K, Cv = 2.8862 k per atom and V = 31.308 Å³ per atom, so Cv/V = 1.2728 MPa/K.

| Direction | γ, weighted by heat capacity | Thermal pressure's slope (MPa/K) | α (10⁻⁶/K) |
| --- | --- | --- | --- |
| xx | 1.103 | 1.403 | 13.45 |
| yy | 0.796 | 1.014 | 5.62 |
| zz | 1.024 | 1.304 | 14.66 |
| yz | 0.145 | 0.185 | 6.55 |
| xz | 0.000 | 0.000 | 0.00 |
| xy | 0.000 | 0.000 | 0.00 |

The first three add up to a volume coefficient of 33.7×10⁻⁶/K, and the shears are engineering strains. The tensor's principal values are 4.6, 13.4, 15.7×10⁻⁶/K. Zero-point motion alone swells the static cell by 0.32% in volume. The heat capacity at constant pressure adds T·V·α·C·α, which is 0.0305 k per atom at 300 K.

| T (K) | γ = αBV/Cv | α along a (10⁻⁶/K) | along b | along c | α volume | Volume over the static one (%) | Cp (J/(K mol of atoms)) |
| --- | --- | --- | --- | --- | --- | --- | --- |
| 30 | 1.137 | 2.07 | −0.58 | 6.72 | 7.98 | 0.327 | 4.872 |
| 40 | 1.032 | 3.84 | 0.26 | 8.09 | 11.88 | 0.337 | 7.993 |
| 50 | 0.997 | 5.36 | 1.16 | 9.29 | 15.44 | 0.351 | 10.753 |
| 75 | 0.976 | 8.19 | 2.95 | 11.43 | 22.11 | 0.398 | 15.740 |
| 100 | 0.974 | 9.99 | 4.10 | 12.66 | 26.22 | 0.459 | 18.739 |
| 125 | 0.974 | 11.14 | 4.82 | 13.37 | 28.77 | 0.528 | 20.581 |
| 150 | 0.974 | 11.89 | 5.28 | 13.81 | 30.40 | 0.602 | 21.763 |
| 200 | 0.974 | 12.75 | 5.82 | 14.29 | 32.24 | 0.759 | 23.114 |
| 250 | 0.975 | 13.19 | 6.09 | 14.53 | 33.18 | 0.923 | 23.825 |
| 300 | 0.975 | 13.45 | 6.25 | 14.67 | 33.72 | 1.091 | 24.251 |
| 350 | 0.975 | 13.60 | 6.35 | 14.75 | 34.06 | 1.260 | 24.533 |
| 400 | 0.975 | 13.71 | 6.41 | 14.81 | 34.28 | 1.431 | 24.735 |
| 450 | 0.975 | 13.78 | 6.46 | 14.84 | 34.43 | 1.603 | 24.889 |
| 500 | 0.975 | 13.83 | 6.49 | 14.87 | 34.54 | 1.775 | 25.014 |
| 600 | 0.975 | 13.90 | 6.53 | 14.91 | 34.68 | 2.121 | 25.208 |
| 700 | 0.975 | 13.95 | 6.56 | 14.93 | 34.77 | 2.469 | 25.362 |
| 800 | 0.976 | 13.97 | 6.57 | 14.94 | 34.83 | 2.817 | 25.495 |
| 900 | 0.976 | 13.99 | 6.59 | 14.95 | 34.87 | 3.165 | 25.615 |
| 1000 | 0.976 | 14.01 | 6.59 | 14.96 | 34.90 | 3.514 | 25.726 |

Under 30 K the mesh is too coarse for the few modes that count.

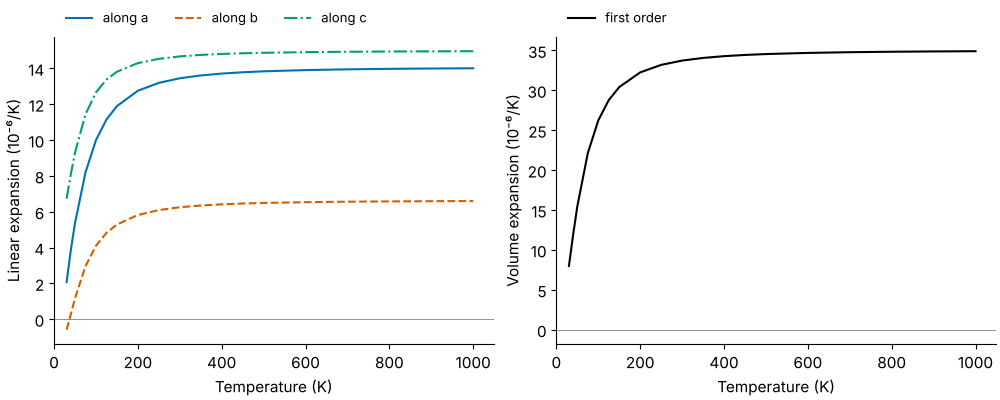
The coefficients of thermal expansion of S10, along the conventional cell's axes to first order (left) and of its volume (right).

#### The quasi-harmonic approximation over volume

At each of these volumes the cell's shape and the atoms were relaxed in the static potential, and the phonons were calculated again. Energies are in meV per atom, the static one being measured from the static minimum.

| Change (%) | Volume (Å³/atom) | Static energy | Static pressure (GPa) | Lowest mode (THz) | Mean (THz) | Phonons' free energy at 0 K | 300 K | 600 K | 900 K | In the fit |
| --- | --- | --- | --- | --- | --- | --- | --- | --- | --- | --- |
| −3.5 | 30.212 | 4.64 | 1.396 | 0.46i | 3.952 | 24.52 | −42.99 | −195.82 | −388.70 | no |
| −2.0 | 30.681 | 1.48 | 0.769 | 0.50i | 3.891 | 24.14 | −44.20 | −198.15 | −392.16 | no |
| −1.0 | 30.995 | 0.37 | 0.376 | 0.52i | 3.853 | 23.90 | −44.87 | −199.38 | −393.94 | no |
| 0.0 | 31.308 | 0.00 | 0.000 | 0.53i | 3.816 | 23.67 | −45.48 | −200.51 | −395.57 | no |
| 1.0 | 31.621 | 0.35 | −0.360 | 0.55i | 3.779 | 23.45 | −46.16 | −201.78 | −397.44 | no |
| 2.0 | 31.934 | 1.40 | −0.705 | 0.58i | 3.744 | 23.23 | −46.86 | −203.12 | −399.43 | no |
| 3.5 | 32.403 | 4.19 | −1.196 | 0.68i | 3.687 | 22.88 | −48.02 | −205.35 | −402.72 | no |
| 5.0 | 32.873 | 8.37 | −1.647 | 0.69i | 3.626 | 22.51 | −49.02 | −207.01 | −404.94 | no |
| 7.0 | 33.499 | 15.85 | −2.167 | 0.85i | 3.555 | 22.08 | −50.16 | −208.97 | −407.65 | no |
| 9.5 | 34.282 | 27.87 | −2.735 | 1.00i | 3.480 | 21.61 | −52.47 | −213.79 | −415.10 | no |

Modes that are imaginary or under 0.1 THz are left out of the sums, and take their entropy with them. So the fit uses the longest run of volumes round the static one in which a real lowest mode keeps a third of its frequency, the share that is left out changes by under 0.05%, the cell relaxed, and the results lie on smooth curves.

Fewer than five volumes remain, or the least free energy lies outside them even at 0 K, so this route gives no value.

#### Error bars

The first-order calculation was repeated with a supercell of 1800 atoms, a mesh of 16×10×2 and strains of ±1.0%. Its lowest mode is 0.46i THz. At 300 K the two runs give the following.

| Run | α along a (10⁻⁶/K) | along b | along c | α volume | γ = αBV/Cv | Static B (GPa) | Cp (J/(K mol of atoms)) | Entropy (J/(K mol of atoms)) |
| --- | --- | --- | --- | --- | --- | --- | --- | --- |
| Main | 13.45 | 6.25 | 14.67 | 33.72 | 0.98 | 36.80 | 24.25 | 40.47 |
| Repeated | 13.69 | 7.39 | 12.13 | 32.65 | 0.94 | 36.81 | 24.23 | 40.45 |

| Value | Source | Arithmetic | Change |
| --- | --- | --- | --- |
| Volume expansion, first order (10⁻⁶/K) | supercell, mesh and strain | 32.65 − 33.72 | −1.07 |
| Grüneisen parameter, αBV/Cv | supercell, mesh and strain | 0.94 − 0.98 | −0.04 |
| Cp (J/(K mol of atoms)) | supercell, mesh and strain | 24.23 − 24.25 | −0.02 |
| Cp (J/(K mol of atoms)) | the expansion's bar | 2 × 1.07/33.72 × 0.25, which is Cp − Cv | 0.02 |
| Vibrational entropy (J/(K mol of atoms)) | supercell, mesh and strain | 40.45 − 40.47 | −0.02 |
| Static bulk modulus (GPa) | supercell, mesh and strain | 36.81 − 36.80 | 0.01 |

A value's bar is the root of the sum of the squares of its changes, and at least one in the last place that is printed.

### The polymorph's values

| At 300 K | Value | Error bar | The bar covers |
| --- | --- | --- | --- |
| Volume expansion, first order (10⁻⁶/K) | 33.7 | ±1.1 | supercell, mesh and strain |
| Grüneisen parameter, αBV/Cv | 0.98 | ±0.04 | supercell, mesh and strain |
| Cp (J/(K mol of atoms)) | 24.25 | ±0.03 | supercell, mesh and strain; the expansion's bar |
| Vibrational entropy (J/(K mol of atoms)) | 40.47 | ±0.02 | supercell, mesh and strain |
| Static bulk modulus (GPa) | 36.8 | ±0.1 | supercell, mesh and strain |
| Cp (J/(g K)) | 0.318 | ±0.001 | supercell, mesh and strain; the expansion's bar |
| Debye temperature of the hot limit, from the mean square frequency (K) | 261 | not calculated | nothing |

The linear expansion of S10 at 300 K, to first order and in 10⁻⁶/K, is:

| Run | Along a | Along b | Along c | Least principal value | Middle | Greatest |
| --- | --- | --- | --- | --- | --- | --- |
| Main | 13.4 | 6.2 | 14.7 | 4.6 | 13.4 | 15.7 |
| Repeated with other settings | 13.7 | 7.4 | 12.1 | 5.2 | 13.7 | 13.7 |

No bar covers anharmonicity beyond the quasi-harmonic level or the functional's error. For S10 the route over volume gave too little to compare with, so the expansion's bar lacks the two theories' difference, which may be its largest part. With the force constants interpolated between the supercell's own wave vectors, S10 has imaginary modes down to 0.60i THz, which are left out of any sum that meets them. At q = (0, 1/2, 0) in the conventional cell's reciprocal axes, interpolation gives 0.60i THz, and a supercell that holds that wave vector gives 0.60i THz. So the structure may distort when cold, and values that hang on the lowest modes are unsure. Values above room temperature assume that the phase survives. The electrons' heat capacity is left out.

## Thermal conductivity of the lattice of polymorph S10

The phonons here are calculated in the learned interatomic potential that was used for the structure search.

Phonons carry heat in two ways. Each mode travels as a particle until it is scattered, which gives κ = Σ c·v·v·τ/V from its heat capacity c, group velocity v and lifetime τ. Where branches lie closer together than their widths, heat also passes between them like a wave. That second part, the coherence, comes from the terms of the Green–Kubo formula that join two different branches at one wave vector, each weighted by a Lorentzian of their difference in frequency with the sum of their widths. It is negligible in simple crystals, but its share grows with temperature, and it can dominate in large or soft cells. Both need the modes' widths, and so the cubic part of the energy.

### Polymorph S10

The structure (60 atoms in the primitive cell) is at rest in the potential, and its harmonic constants come from a supercell of 3360 atoms.

#### How anharmonic it is

Six supercells were drawn at each temperature from the harmonic phonons' own distribution of displacements, with zero-point motion and without modes under 0.3 THz. The measure is the rms of the force that the harmonic constants miss, over the rms of the whole force. The test's supercell is smaller than the phonons', and has harmonic constants of its own. Perturbation theory is taken here to be rough where that passes 0.4.

| T (K) | All atoms | Al | Sr | Y |
| --- | --- | --- | --- | --- |
| 100 | 0.132 | 0.131 | 0.120 | 0.134 |
| 300 | 0.200 | 0.205 | 0.204 | 0.198 |
| 600 | 0.282 | 0.298 | 0.271 | 0.278 |

#### Third-order force constants

Each atom of the primitive cell was moved by ±0.03 Å along each axis, together with each atom within 6.73 Å of it, in a supercell of 480 atoms. That took 104,760 supercells. From the force F on a third atom, Φ = −[F(+,+) − F(+,−) − F(−,+) + F(−,−)]/(4h²), where h is the step. The constants were kept for the 86,610 ordered sets of three atoms, the first in the primitive cell, that all lie within that range of one another. They should not depend on the order of the three, and averaging over the orders changed them by 7.72%. They should also sum to zero over any one atom, since moving the whole crystal costs nothing. The cut-off breaks that rule slightly, and restoring it changed them by 3.23%.

#### Widths

A mode decays into two others, or merges with one, at a rate given by the golden rule, and its width is that rate over 2π. The sum runs over a mesh of 66 wave vectors, of which 24 are distinct, with tetrahedra for the conservation of energy. Natural isotopes add a width that doesn't depend on temperature. Widths here are full widths in THz, and a lifetime is τ = 1/(2π × width). These are the optical modes at Γ. The rule fails for a mode that is wider than its frequency, and overstates the isotopes' width in a flat branch.

| Mode | THz | Width at 100 K | 300 K | 600 K | From isotopes | Lifetime at 300 K (ps) |
| --- | --- | --- | --- | --- | --- | --- |
| 4 | 0.23 | 0.0009 | 0.0028 | 0.0056 | 0.0000 | 57.2 |
| 5 | 0.24 | 0.0012 | 0.0041 | 0.0082 | 0.0000 | 39.3 |
| 6 | 0.29 | 0.0010 | 0.0033 | 0.0067 | 0.0000 | 48.3 |
| 7 | 0.35 | 0.0009 | 0.0030 | 0.0062 | 0.0000 | 52.4 |
| 8 | 0.42 | 0.0105 | 0.0321 | 0.0642 | 0.0000 | 4.97 |
| 9 | 0.47 | 0.0036 | 0.0123 | 0.0248 | 0.0000 | 13.0 |
| 10 | 0.52 | 0.0036 | 0.0113 | 0.0226 | 0.0000 | 14.1 |
| 11 | 0.61 | 0.0027 | 0.0093 | 0.0188 | 0.0000 | 17.2 |
| 12 | 0.62 | 0.0031 | 0.0108 | 0.0218 | 0.0000 | 14.8 |
| 13 | 0.68 | 0.0036 | 0.0125 | 0.0254 | 0.0000 | 12.7 |
| 14 | 0.74 | 0.0051 | 0.0175 | 0.0355 | 0.0000 | 9.08 |
| 15 | 0.87 | 0.0076 | 0.0251 | 0.0509 | 0.0000 | 6.33 |
| 16 | 0.87 | 0.0070 | 0.0232 | 0.0470 | 0.0000 | 6.85 |
| 17 | 0.91 | 0.0089 | 0.0310 | 0.0631 | 0.0000 | 5.14 |
| 18 | 0.97 | 0.0068 | 0.0215 | 0.0432 | 0.0000 | 7.40 |
| 19 | 1.01 | 0.0084 | 0.0263 | 0.0529 | 0.0000 | 6.04 |
| 20 | 1.03 | 0.0171 | 0.0556 | 0.1123 | 0.0000 | 2.86 |
| 21 | 1.04 | 0.0080 | 0.0270 | 0.0546 | 0.0000 | 5.90 |
| 22 | 1.06 | 0.0262 | 0.0828 | 0.1665 | 0.0000 | 1.92 |
| 23 | 1.09 | 0.0076 | 0.0258 | 0.0522 | 0.0000 | 6.17 |
| 24 | 1.14 | 0.0241 | 0.0758 | 0.1523 | 0.0000 | 2.10 |
| 25 | 1.25 | 0.0155 | 0.0500 | 0.1007 | 0.0000 | 3.18 |
| 26 | 1.29 | 0.0096 | 0.0324 | 0.0658 | 0.0000 | 4.90 |
| 27 | 1.31 | 0.0094 | 0.0314 | 0.0634 | 0.0000 | 5.07 |
| 28 | 1.39 | 0.0136 | 0.0425 | 0.0854 | 0.0000 | 3.74 |
| 29 | 1.43 | 0.0132 | 0.0430 | 0.0867 | 0.0000 | 3.70 |
| 30 | 1.47 | 0.0108 | 0.0346 | 0.0697 | 0.0000 | 4.60 |
| 31 | 1.48 | 0.0118 | 0.0395 | 0.0801 | 0.0000 | 4.02 |
| 32 | 1.50 | 0.0080 | 0.0278 | 0.0565 | 0.0000 | 5.73 |
| 33 | 1.60 | 0.0086 | 0.0295 | 0.0596 | 0.0000 | 5.40 |
| 34 | 1.64 | 0.0101 | 0.0337 | 0.0682 | 0.0000 | 4.72 |
| 35 | 1.73 | 0.0097 | 0.0322 | 0.0651 | 0.0000 | 4.94 |
| 36 | 1.77 | 0.0115 | 0.0385 | 0.0780 | 0.0000 | 4.13 |
| 37 | 1.81 | 0.0157 | 0.0494 | 0.0993 | 0.0000 | 3.22 |
| 38 | 1.85 | 0.0107 | 0.0358 | 0.0725 | 0.0000 | 4.44 |
| 39 | 1.92 | 0.0216 | 0.0669 | 0.1342 | 0.0000 | 2.38 |
| 40 | 1.95 | 0.0078 | 0.0266 | 0.0539 | 0.0001 | 5.96 |
| 41 | 2.01 | 0.0262 | 0.0832 | 0.1674 | 0.0000 | 1.91 |
| 42 | 2.03 | 0.0145 | 0.0476 | 0.0960 | 0.0000 | 3.34 |
| 43 | 2.08 | 0.0182 | 0.0589 | 0.1186 | 0.0000 | 2.70 |
| 44 | 2.11 | 0.0221 | 0.0700 | 0.1409 | 0.0001 | 2.27 |
| 45 | 2.14 | 0.0163 | 0.0532 | 0.1073 | 0.0000 | 2.99 |
| 46 | 2.19 | 0.0173 | 0.0558 | 0.1125 | 0.0000 | 2.85 |
| 47 | 2.20 | 0.0090 | 0.0296 | 0.0597 | 0.0000 | 5.38 |
| 48 | 2.21 | 0.0220 | 0.0682 | 0.1369 | 0.0001 | 2.33 |
| 49 | 2.22 | 0.0064 | 0.0218 | 0.0441 | 0.0000 | 7.30 |
| 50 | 2.24 | 0.0274 | 0.0854 | 0.1715 | 0.0001 | 1.86 |
| 51 | 2.27 | 0.0216 | 0.0670 | 0.1345 | 0.0001 | 2.37 |
| 52 | 2.30 | 0.0194 | 0.0616 | 0.1240 | 0.0001 | 2.58 |
| 53 | 2.32 | 0.0071 | 0.0243 | 0.0493 | 0.0000 | 6.55 |
| 54 | 2.35 | 0.0099 | 0.0376 | 0.0771 | 0.0000 | 4.23 |
| 55 | 2.35 | 0.0169 | 0.0538 | 0.1084 | 0.0001 | 2.95 |
| 56 | 2.40 | 0.0316 | 0.0973 | 0.1953 | 0.0001 | 1.63 |
| 57 | 2.45 | 0.0089 | 0.0301 | 0.0611 | 0.0000 | 5.28 |
| 58 | 2.46 | 0.0097 | 0.0325 | 0.0659 | 0.0000 | 4.89 |
| 59 | 2.48 | 0.0111 | 0.0424 | 0.0870 | 0.0000 | 3.75 |
| 60 | 2.49 | 0.0128 | 0.0411 | 0.0827 | 0.0001 | 3.87 |
| 61 | 2.49 | 0.0090 | 0.0331 | 0.0676 | 0.0000 | 4.81 |
| 62 | 2.50 | 0.0092 | 0.0336 | 0.0686 | 0.0000 | 4.74 |
| 63 | 2.51 | 0.0441 | 0.1328 | 0.2657 | 0.0001 | 1.20 |
| 64 | 2.53 | 0.0269 | 0.0841 | 0.1690 | 0.0000 | 1.89 |
| 65 | 2.54 | 0.0075 | 0.0287 | 0.0590 | 0.0000 | 5.54 |
| 66 | 2.61 | 0.0284 | 0.0865 | 0.1732 | 0.0001 | 1.84 |
| 67 | 2.61 | 0.0155 | 0.0502 | 0.1012 | 0.0000 | 3.17 |
| 68 | 2.64 | 0.0071 | 0.0270 | 0.0555 | 0.0000 | 5.88 |
| 69 | 2.66 | 0.0142 | 0.0508 | 0.1035 | 0.0000 | 3.13 |
| 70 | 2.67 | 0.0113 | 0.0378 | 0.0764 | 0.0000 | 4.21 |
| 71 | 2.67 | 0.0145 | 0.0492 | 0.0997 | 0.0000 | 3.24 |
| 72 | 2.68 | 0.0215 | 0.0662 | 0.1329 | 0.0001 | 2.40 |
| 73 | 2.71 | 0.0080 | 0.0305 | 0.0625 | 0.0000 | 5.22 |
| 74 | 2.72 | 0.0212 | 0.0652 | 0.1308 | 0.0001 | 2.44 |
| 75 | 2.74 | 0.0132 | 0.0421 | 0.0847 | 0.0000 | 3.78 |
| 76 | 2.77 | 0.0108 | 0.0377 | 0.0766 | 0.0000 | 4.23 |
| 77 | 2.79 | 0.0096 | 0.0308 | 0.0622 | 0.0001 | 5.15 |
| 78 | 2.86 | 0.0187 | 0.0577 | 0.1157 | 0.0001 | 2.75 |
| 79 | 2.88 | 0.0133 | 0.0415 | 0.0833 | 0.0000 | 3.84 |
| 80 | 2.90 | 0.0080 | 0.0310 | 0.0638 | 0.0000 | 5.13 |
| 81 | 2.92 | 0.0203 | 0.0625 | 0.1254 | 0.0000 | 2.54 |
| 82 | 2.94 | 0.0080 | 0.0304 | 0.0623 | 0.0000 | 5.24 |
| 83 | 2.98 | 0.0103 | 0.0326 | 0.0656 | 0.0001 | 4.87 |
| 84 | 3.03 | 0.0131 | 0.0403 | 0.0809 | 0.0001 | 3.94 |
| 85 | 3.05 | 0.0064 | 0.0236 | 0.0482 | 0.0000 | 6.75 |
| 86 | 3.06 | 0.0070 | 0.0245 | 0.0498 | 0.0000 | 6.50 |
| 87 | 3.10 | 0.0198 | 0.0603 | 0.1208 | 0.0001 | 2.64 |
| 88 | 3.16 | 0.0143 | 0.0437 | 0.0876 | 0.0000 | 3.64 |
| 89 | 3.23 | 0.0136 | 0.0417 | 0.0838 | 0.0001 | 3.80 |
| 90 | 3.25 | 0.0113 | 0.0356 | 0.0716 | 0.0001 | 4.47 |
| 91 | 3.36 | 0.0161 | 0.0503 | 0.1010 | 0.0001 | 3.16 |
| 92 | 3.36 | 0.0168 | 0.0518 | 0.1040 | 0.0001 | 3.07 |
| 93 | 3.38 | 0.0156 | 0.0491 | 0.0987 | 0.0000 | 3.24 |
| 94 | 3.41 | 0.0161 | 0.0492 | 0.0986 | 0.0001 | 3.23 |
| 95 | 3.43 | 0.0079 | 0.0277 | 0.0565 | 0.0000 | 5.74 |
| 96 | 3.49 | 0.0209 | 0.0625 | 0.1251 | 0.0002 | 2.54 |
| 97 | 3.50 | 0.0201 | 0.0608 | 0.1218 | 0.0001 | 2.61 |
| 98 | 3.54 | 0.0088 | 0.0313 | 0.0637 | 0.0000 | 5.09 |
| 99 | 3.55 | 0.0086 | 0.0289 | 0.0585 | 0.0000 | 5.51 |
| 100 | 3.55 | 0.0149 | 0.0456 | 0.0915 | 0.0001 | 3.48 |
| 101 | 3.58 | 0.0104 | 0.0348 | 0.0705 | 0.0000 | 4.57 |
| 102 | 3.58 | 0.0145 | 0.0452 | 0.0910 | 0.0001 | 3.51 |
| 103 | 3.59 | 0.0143 | 0.0433 | 0.0868 | 0.0001 | 3.67 |
| 104 | 3.61 | 0.0101 | 0.0338 | 0.0685 | 0.0000 | 4.71 |
| 105 | 3.62 | 0.0185 | 0.0557 | 0.1116 | 0.0002 | 2.85 |
| 106 | 3.65 | 0.0193 | 0.0580 | 0.1162 | 0.0000 | 2.74 |
| 107 | 3.66 | 0.0191 | 0.0578 | 0.1159 | 0.0000 | 2.75 |
| 108 | 3.69 | 0.0109 | 0.0381 | 0.0775 | 0.0000 | 4.18 |
| 109 | 3.69 | 0.0281 | 0.0825 | 0.1647 | 0.0002 | 1.92 |
| 110 | 3.71 | 0.0102 | 0.0360 | 0.0732 | 0.0000 | 4.42 |
| 111 | 3.74 | 0.0205 | 0.0608 | 0.1215 | 0.0001 | 2.62 |
| 112 | 3.78 | 0.0268 | 0.0790 | 0.1579 | 0.0001 | 2.01 |
| 113 | 3.84 | 0.0223 | 0.0663 | 0.1325 | 0.0000 | 2.40 |
| 114 | 3.85 | 0.0232 | 0.0685 | 0.1369 | 0.0000 | 2.32 |
| 115 | 3.89 | 0.0184 | 0.0552 | 0.1106 | 0.0000 | 2.88 |
| 116 | 3.90 | 0.0193 | 0.0577 | 0.1155 | 0.0000 | 2.76 |
| 117 | 3.92 | 0.0148 | 0.0516 | 0.1050 | 0.0000 | 3.09 |
| 118 | 3.93 | 0.0202 | 0.0597 | 0.1194 | 0.0000 | 2.66 |
| 119 | 3.98 | 0.0105 | 0.0365 | 0.0742 | 0.0000 | 4.36 |
| 120 | 3.99 | 0.0099 | 0.0334 | 0.0677 | 0.0000 | 4.77 |
| 121 | 4.01 | 0.0195 | 0.0584 | 0.1170 | 0.0000 | 2.72 |
| 122 | 4.03 | 0.0167 | 0.0501 | 0.1003 | 0.0000 | 3.17 |
| 123 | 4.04 | 0.0246 | 0.0723 | 0.1445 | 0.0000 | 2.20 |
| 124 | 4.05 | 0.0225 | 0.0662 | 0.1323 | 0.0000 | 2.40 |
| 125 | 4.08 | 0.0232 | 0.0680 | 0.1359 | 0.0000 | 2.34 |
| 126 | 4.09 | 0.0215 | 0.0630 | 0.1258 | 0.0000 | 2.52 |
| 127 | 4.13 | 0.0182 | 0.0551 | 0.1104 | 0.0000 | 2.89 |
| 128 | 4.16 | 0.0230 | 0.0675 | 0.1349 | 0.0000 | 2.36 |
| 129 | 4.20 | 0.0229 | 0.0668 | 0.1333 | 0.0000 | 2.38 |
| 130 | 4.22 | 0.0226 | 0.0660 | 0.1318 | 0.0000 | 2.41 |
| 131 | 4.27 | 0.0104 | 0.0354 | 0.0718 | 0.0000 | 4.50 |
| 132 | 4.33 | 0.0262 | 0.0766 | 0.1529 | 0.0000 | 2.08 |
| 133 | 4.35 | 0.0119 | 0.0410 | 0.0835 | 0.0000 | 3.88 |
| 134 | 4.40 | 0.0396 | 0.1157 | 0.2309 | 0.0000 | 1.38 |
| 135 | 4.41 | 0.0313 | 0.0903 | 0.1799 | 0.0000 | 1.76 |
| 136 | 4.44 | 0.0271 | 0.0785 | 0.1565 | 0.0000 | 2.03 |
| 137 | 4.47 | 0.0241 | 0.0700 | 0.1397 | 0.0000 | 2.27 |
| 138 | 4.52 | 0.0287 | 0.0821 | 0.1636 | 0.0000 | 1.94 |
| 139 | 4.53 | 0.0337 | 0.0972 | 0.1936 | 0.0000 | 1.64 |
| 140 | 4.64 | 0.0315 | 0.0904 | 0.1802 | 0.0000 | 1.76 |
| 141 | 4.77 | 0.0277 | 0.0801 | 0.1598 | 0.0000 | 1.99 |
| 142 | 4.90 | 0.0294 | 0.0841 | 0.1675 | 0.0000 | 1.89 |
| 143 | 5.14 | 0.0250 | 0.0706 | 0.1404 | 0.0000 | 2.26 |
| 144 | 5.26 | 0.0268 | 0.0755 | 0.1501 | 0.0000 | 2.11 |
| 145 | 5.62 | 0.0744 | 0.2087 | 0.4148 | 0.0000 | 0.763 |
| 146 | 5.67 | 0.0662 | 0.1862 | 0.3701 | 0.0000 | 0.855 |
| 147 | 6.07 | 0.0619 | 0.1658 | 0.3277 | 0.0000 | 0.960 |
| 148 | 6.07 | 0.0561 | 0.1503 | 0.2971 | 0.0000 | 1.06 |
| 149 | 6.12 | 0.0649 | 0.1724 | 0.3404 | 0.0000 | 0.923 |
| 150 | 6.32 | 0.0597 | 0.1574 | 0.3106 | 0.0000 | 1.01 |
| 151 | 6.36 | 0.0485 | 0.1270 | 0.2504 | 0.0000 | 1.25 |
| 152 | 6.48 | 0.0502 | 0.1302 | 0.2565 | 0.0000 | 1.22 |
| 153 | 6.54 | 0.0515 | 0.1336 | 0.2631 | 0.0000 | 1.19 |
| 154 | 6.69 | 0.0576 | 0.1526 | 0.3013 | 0.0000 | 1.04 |
| 155 | 6.73 | 0.0434 | 0.1135 | 0.2237 | 0.0000 | 1.40 |
| 156 | 6.75 | 0.0387 | 0.0991 | 0.1949 | 0.0000 | 1.61 |
| 157 | 6.75 | 0.0385 | 0.1008 | 0.1988 | 0.0000 | 1.58 |
| 158 | 6.78 | 0.0352 | 0.0911 | 0.1794 | 0.0000 | 1.75 |
| 159 | 6.78 | 0.0374 | 0.0961 | 0.1892 | 0.0000 | 1.66 |
| 160 | 6.82 | 0.0420 | 0.1099 | 0.2167 | 0.0000 | 1.45 |
| 161 | 6.83 | 0.0380 | 0.0975 | 0.1918 | 0.0000 | 1.63 |
| 162 | 6.86 | 0.0397 | 0.1023 | 0.2013 | 0.0000 | 1.56 |
| 163 | 6.87 | 0.0270 | 0.0697 | 0.1371 | 0.0000 | 2.28 |
| 164 | 6.89 | 0.0332 | 0.0847 | 0.1664 | 0.0000 | 1.88 |
| 165 | 6.92 | 0.0358 | 0.0913 | 0.1794 | 0.0000 | 1.74 |
| 166 | 6.93 | 0.0429 | 0.1114 | 0.2194 | 0.0000 | 1.43 |
| 167 | 6.93 | 0.0332 | 0.0846 | 0.1663 | 0.0000 | 1.88 |
| 168 | 6.95 | 0.0276 | 0.0699 | 0.1373 | 0.0000 | 2.28 |
| 169 | 6.95 | 0.0349 | 0.0899 | 0.1768 | 0.0000 | 1.77 |
| 170 | 6.98 | 0.0284 | 0.0730 | 0.1435 | 0.0000 | 2.18 |
| 171 | 6.99 | 0.0358 | 0.0914 | 0.1797 | 0.0000 | 1.74 |
| 172 | 6.99 | 0.0318 | 0.0816 | 0.1605 | 0.0000 | 1.95 |
| 173 | 7.00 | 0.0382 | 0.1003 | 0.1978 | 0.0000 | 1.59 |
| 174 | 7.01 | 0.0277 | 0.0703 | 0.1380 | 0.0000 | 2.26 |
| 175 | 7.07 | 0.0407 | 0.1077 | 0.2126 | 0.0000 | 1.48 |
| 176 | 7.16 | 0.0370 | 0.0943 | 0.1852 | 0.0000 | 1.69 |
| 177 | 7.16 | 0.0328 | 0.0829 | 0.1627 | 0.0000 | 1.92 |
| 178 | 7.25 | 0.0380 | 0.0958 | 0.1880 | 0.0000 | 1.66 |
| 179 | 7.26 | 0.0373 | 0.0939 | 0.1842 | 0.0000 | 1.70 |
| 180 | 7.31 | 0.0350 | 0.0881 | 0.1729 | 0.0000 | 1.81 |

Over the whole mesh at 300 K, with the branches numbered by frequency and the means weighted by heat capacity:

| Branch | Mean THz | Heat capacity (kJ/(m³ K)) | Mean speed (km/s) | Mean width (THz) | Particle conductivity (mW/(m K)) |
| --- | --- | --- | --- | --- | --- |
| 1 | 0.70 | 4.9 | 1.657 | 0.1109 | 11.5 |
| 2 | 0.92 | 7.2 | 0.816 | 0.0498 | 16.2 |
| 3 | 1.16 | 7.2 | 0.823 | 0.1147 | 21.9 |
| 4 | 1.31 | 7.3 | 0.787 | 0.0593 | 14.5 |
| 5 | 1.36 | 7.3 | 0.857 | 0.0545 | 18.0 |
| 6 | 1.43 | 7.3 | 0.843 | 0.0657 | 11.9 |
| 7 | 1.48 | 7.3 | 0.922 | 0.0687 | 11.5 |
| 8 | 1.51 | 7.3 | 0.906 | 0.0788 | 17.1 |
| 9 | 1.55 | 7.3 | 0.878 | 0.0623 | 12.1 |
| 10 | 1.58 | 7.3 | 0.845 | 0.0625 | 11.3 |
| 11 | 1.62 | 7.3 | 0.940 | 0.0592 | 15.3 |
| 12 | 1.65 | 7.3 | 0.827 | 0.0649 | 8.4 |
| 13 | 1.68 | 7.3 | 0.871 | 0.0570 | 14.9 |
| 14 | 1.71 | 7.3 | 0.821 | 0.0694 | 9.9 |
| 15 | 1.74 | 7.3 | 0.834 | 0.0578 | 10.1 |
| 16 | 1.77 | 7.3 | 0.925 | 0.0507 | 16.3 |
| 17 | 1.80 | 7.3 | 0.947 | 0.0566 | 12.0 |
| 18 | 1.83 | 7.3 | 0.903 | 0.0547 | 9.2 |
| 19 | 1.85 | 7.3 | 0.791 | 0.0543 | 11.3 |
| 20 | 1.88 | 7.3 | 0.755 | 0.0492 | 9.8 |
| 21 | 1.92 | 7.3 | 0.713 | 0.0571 | 6.7 |
| 22 | 1.94 | 7.3 | 0.736 | 0.0514 | 6.9 |
| 23 | 1.97 | 7.3 | 0.737 | 0.0491 | 6.4 |
| 24 | 2.00 | 7.3 | 0.721 | 0.0515 | 6.2 |
| 25 | 2.02 | 7.3 | 0.730 | 0.0560 | 7.2 |
| 26 | 2.05 | 7.3 | 0.764 | 0.0441 | 8.1 |
| 27 | 2.08 | 7.3 | 0.786 | 0.0523 | 8.3 |
| 28 | 2.10 | 7.3 | 0.701 | 0.0496 | 8.0 |
| 29 | 2.13 | 7.3 | 0.733 | 0.0495 | 6.0 |
| 30 | 2.16 | 7.3 | 0.634 | 0.0507 | 4.5 |
| 31 | 2.18 | 7.3 | 0.696 | 0.0487 | 5.7 |
| 32 | 2.20 | 7.3 | 0.671 | 0.0457 | 5.0 |
| 33 | 2.23 | 7.3 | 0.635 | 0.0442 | 4.8 |
| 34 | 2.25 | 7.3 | 0.649 | 0.0440 | 5.0 |
| 35 | 2.28 | 7.3 | 0.693 | 0.0451 | 5.6 |
| 36 | 2.31 | 7.3 | 0.626 | 0.0425 | 4.3 |
| 37 | 2.33 | 7.3 | 0.654 | 0.0439 | 5.3 |
| 38 | 2.35 | 7.3 | 0.534 | 0.0471 | 3.1 |
| 39 | 2.37 | 7.3 | 0.555 | 0.0461 | 3.5 |
| 40 | 2.40 | 7.3 | 0.558 | 0.0446 | 3.3 |
| 41 | 2.42 | 7.3 | 0.572 | 0.0440 | 4.1 |
| 42 | 2.43 | 7.3 | 0.513 | 0.0464 | 2.9 |
| 43 | 2.46 | 7.3 | 0.561 | 0.0458 | 4.0 |
| 44 | 2.48 | 7.3 | 0.506 | 0.0443 | 3.0 |
| 45 | 2.50 | 7.3 | 0.566 | 0.0430 | 3.7 |
| 46 | 2.52 | 7.3 | 0.508 | 0.0429 | 3.0 |
| 47 | 2.54 | 7.2 | 0.476 | 0.0401 | 3.1 |
| 48 | 2.56 | 7.2 | 0.453 | 0.0422 | 2.9 |
| 49 | 2.58 | 7.2 | 0.462 | 0.0431 | 3.0 |
| 50 | 2.60 | 7.2 | 0.445 | 0.0438 | 2.4 |
| 51 | 2.63 | 7.2 | 0.431 | 0.0432 | 2.5 |
| 52 | 2.65 | 7.2 | 0.481 | 0.0427 | 3.4 |
| 53 | 2.67 | 7.2 | 0.507 | 0.0434 | 3.1 |
| 54 | 2.69 | 7.2 | 0.444 | 0.0406 | 2.6 |
| 55 | 2.71 | 7.2 | 0.491 | 0.0453 | 3.7 |
| 56 | 2.73 | 7.2 | 0.478 | 0.0475 | 3.0 |
| 57 | 2.75 | 7.2 | 0.512 | 0.0466 | 3.5 |
| 58 | 2.77 | 7.2 | 0.455 | 0.0455 | 2.5 |
| 59 | 2.79 | 7.2 | 0.589 | 0.0523 | 4.2 |
| 60 | 2.81 | 7.2 | 0.477 | 0.0437 | 3.4 |
| 61 | 2.83 | 7.2 | 0.498 | 0.0490 | 3.6 |
| 62 | 2.85 | 7.2 | 0.489 | 0.0470 | 2.9 |
| 63 | 2.87 | 7.2 | 0.545 | 0.0497 | 3.8 |
| 64 | 2.89 | 7.2 | 0.581 | 0.0500 | 4.4 |
| 65 | 2.91 | 7.2 | 0.446 | 0.0496 | 2.2 |
| 66 | 2.93 | 7.2 | 0.564 | 0.0487 | 4.2 |
| 67 | 2.95 | 7.2 | 0.595 | 0.0534 | 3.7 |
| 68 | 2.97 | 7.2 | 0.496 | 0.0487 | 3.2 |
| 69 | 2.99 | 7.2 | 0.460 | 0.0500 | 2.8 |
| 70 | 3.01 | 7.2 | 0.512 | 0.0482 | 3.3 |
| 71 | 3.03 | 7.2 | 0.430 | 0.0506 | 2.3 |
| 72 | 3.05 | 7.2 | 0.476 | 0.0488 | 2.8 |
| 73 | 3.08 | 7.2 | 0.495 | 0.0500 | 2.7 |
| 74 | 3.10 | 7.2 | 0.506 | 0.0536 | 3.0 |
| 75 | 3.12 | 7.2 | 0.450 | 0.0548 | 2.5 |
| 76 | 3.14 | 7.2 | 0.461 | 0.0523 | 2.3 |
| 77 | 3.16 | 7.2 | 0.407 | 0.0522 | 2.2 |
| 78 | 3.18 | 7.2 | 0.449 | 0.0528 | 2.7 |
| 79 | 3.20 | 7.2 | 0.431 | 0.0531 | 2.0 |
| 80 | 3.21 | 7.2 | 0.483 | 0.0561 | 2.5 |
| 81 | 3.24 | 7.2 | 0.463 | 0.0552 | 2.1 |
| 82 | 3.26 | 7.2 | 0.532 | 0.0556 | 2.7 |
| 83 | 3.27 | 7.2 | 0.456 | 0.0563 | 2.1 |
| 84 | 3.29 | 7.2 | 0.490 | 0.0564 | 2.3 |
| 85 | 3.32 | 7.2 | 0.407 | 0.0524 | 1.6 |
| 86 | 3.34 | 7.2 | 0.452 | 0.0567 | 1.9 |
| 87 | 3.36 | 7.2 | 0.492 | 0.0551 | 2.2 |
| 88 | 3.37 | 7.2 | 0.502 | 0.0553 | 2.3 |
| 89 | 3.39 | 7.2 | 0.518 | 0.0544 | 2.4 |
| 90 | 3.41 | 7.2 | 0.481 | 0.0587 | 1.9 |
| 91 | 3.43 | 7.2 | 0.386 | 0.0581 | 1.3 |
| 92 | 3.46 | 7.2 | 0.424 | 0.0619 | 1.4 |
| 93 | 3.48 | 7.2 | 0.415 | 0.0637 | 1.5 |
| 94 | 3.50 | 7.2 | 0.459 | 0.0556 | 2.0 |
| 95 | 3.52 | 7.2 | 0.399 | 0.0577 | 1.6 |
| 96 | 3.54 | 7.2 | 0.408 | 0.0580 | 1.5 |
| 97 | 3.56 | 7.2 | 0.507 | 0.0590 | 2.3 |
| 98 | 3.58 | 7.2 | 0.428 | 0.0590 | 1.8 |
| 99 | 3.60 | 7.1 | 0.397 | 0.0579 | 1.3 |
| 100 | 3.62 | 7.1 | 0.504 | 0.0621 | 2.0 |
| 101 | 3.64 | 7.1 | 0.432 | 0.0587 | 1.7 |
| 102 | 3.66 | 7.1 | 0.455 | 0.0613 | 1.5 |
| 103 | 3.67 | 7.1 | 0.441 | 0.0620 | 1.7 |
| 104 | 3.69 | 7.1 | 0.413 | 0.0609 | 1.3 |
| 105 | 3.71 | 7.1 | 0.420 | 0.0566 | 1.5 |
| 106 | 3.74 | 7.1 | 0.388 | 0.0642 | 1.0 |
| 107 | 3.75 | 7.1 | 0.375 | 0.0616 | 1.2 |
| 108 | 3.78 | 7.1 | 0.413 | 0.0586 | 1.3 |
| 109 | 3.79 | 7.1 | 0.360 | 0.0577 | 1.3 |
| 110 | 3.82 | 7.1 | 0.419 | 0.0610 | 1.4 |
| 111 | 3.84 | 7.1 | 0.380 | 0.0660 | 1.1 |
| 112 | 3.86 | 7.1 | 0.367 | 0.0652 | 1.4 |
| 113 | 3.87 | 7.1 | 0.449 | 0.0635 | 1.6 |
| 114 | 3.90 | 7.1 | 0.457 | 0.0689 | 1.6 |
| 115 | 3.92 | 7.1 | 0.313 | 0.0678 | 0.9 |
| 116 | 3.95 | 7.1 | 0.339 | 0.0672 | 0.9 |
| 117 | 3.98 | 7.1 | 0.382 | 0.0656 | 1.2 |
| 118 | 4.01 | 7.1 | 0.334 | 0.0663 | 0.9 |
| 119 | 4.03 | 7.1 | 0.325 | 0.0683 | 0.9 |
| 120 | 4.04 | 7.1 | 0.324 | 0.0659 | 1.0 |
| 121 | 4.06 | 7.1 | 0.301 | 0.0672 | 0.7 |
| 122 | 4.08 | 7.1 | 0.286 | 0.0680 | 0.6 |
| 123 | 4.10 | 7.1 | 0.272 | 0.0683 | 0.5 |
| 124 | 4.12 | 7.1 | 0.302 | 0.0680 | 0.7 |
| 125 | 4.15 | 7.1 | 0.274 | 0.0732 | 0.5 |
| 126 | 4.17 | 7.1 | 0.283 | 0.0697 | 0.8 |
| 127 | 4.20 | 7.1 | 0.237 | 0.0743 | 0.4 |
| 128 | 4.22 | 7.1 | 0.266 | 0.0746 | 0.6 |
| 129 | 4.24 | 7.1 | 0.292 | 0.0705 | 0.8 |
| 130 | 4.27 | 7.1 | 0.226 | 0.0726 | 0.4 |
| 131 | 4.29 | 7.1 | 0.189 | 0.0748 | 0.4 |
| 132 | 4.31 | 7.1 | 0.233 | 0.0770 | 0.5 |
| 133 | 4.36 | 7.1 | 0.203 | 0.0693 | 0.4 |
| 134 | 4.39 | 7.1 | 0.134 | 0.0831 | 0.1 |
| 135 | 4.45 | 7.0 | 0.193 | 0.0754 | 0.3 |
| 136 | 4.48 | 7.0 | 0.279 | 0.0732 | 0.7 |
| 137 | 4.53 | 7.0 | 0.181 | 0.0744 | 0.2 |
| 138 | 4.58 | 7.0 | 0.197 | 0.0732 | 0.3 |
| 139 | 4.62 | 7.0 | 0.266 | 0.0743 | 0.7 |
| 140 | 4.75 | 7.0 | 0.176 | 0.0707 | 0.3 |
| 141 | 4.83 | 7.0 | 0.211 | 0.0655 | 0.3 |
| 142 | 4.91 | 7.0 | 0.193 | 0.0666 | 0.3 |
| 143 | 5.01 | 7.0 | 0.250 | 0.0643 | 0.5 |
| 144 | 5.11 | 7.0 | 0.266 | 0.0658 | 0.5 |
| 145 | 5.79 | 6.8 | 0.180 | 0.2027 | 0.1 |
| 146 | 5.86 | 6.8 | 0.235 | 0.1856 | 0.2 |
| 147 | 6.11 | 6.8 | 0.243 | 0.1509 | 0.2 |
| 148 | 6.15 | 6.8 | 0.135 | 0.1664 | 0.1 |
| 149 | 6.22 | 6.8 | 0.189 | 0.1598 | 0.1 |
| 150 | 6.34 | 6.8 | 0.159 | 0.1427 | 0.1 |
| 151 | 6.36 | 6.7 | 0.175 | 0.1284 | 0.1 |
| 152 | 6.46 | 6.7 | 0.249 | 0.1258 | 0.3 |
| 153 | 6.59 | 6.7 | 0.094 | 0.1194 | 0.0 |
| 154 | 6.75 | 6.7 | 0.063 | 0.1238 | 0.0 |
| 155 | 6.77 | 6.7 | 0.053 | 0.1172 | 0.0 |
| 156 | 6.79 | 6.7 | 0.059 | 0.1169 | 0.0 |
| 157 | 6.87 | 6.7 | 0.150 | 0.0854 | 0.1 |
| 158 | 6.89 | 6.6 | 0.141 | 0.1105 | 0.1 |
| 159 | 6.94 | 6.6 | 0.187 | 0.0833 | 0.3 |
| 160 | 6.95 | 6.6 | 0.161 | 0.0907 | 0.2 |
| 161 | 6.99 | 6.6 | 0.195 | 0.0807 | 0.3 |
| 162 | 7.00 | 6.6 | 0.172 | 0.0735 | 0.2 |
| 163 | 7.03 | 6.6 | 0.217 | 0.0757 | 0.3 |
| 164 | 7.09 | 6.6 | 0.384 | 0.0686 | 1.2 |
| 165 | 7.11 | 6.6 | 0.262 | 0.0738 | 0.6 |
| 166 | 7.14 | 6.6 | 0.329 | 0.0744 | 0.7 |
| 167 | 7.17 | 6.6 | 0.400 | 0.0693 | 1.4 |
| 168 | 7.20 | 6.6 | 0.294 | 0.0669 | 0.7 |
| 169 | 7.22 | 6.6 | 0.347 | 0.0679 | 1.3 |
| 170 | 7.24 | 6.6 | 0.285 | 0.0716 | 0.5 |
| 171 | 7.25 | 6.6 | 0.475 | 0.0688 | 1.7 |
| 172 | 7.29 | 6.6 | 0.479 | 0.0695 | 2.1 |
| 173 | 7.32 | 6.6 | 0.598 | 0.0739 | 2.7 |
| 174 | 7.35 | 6.6 | 0.487 | 0.0845 | 1.4 |
| 175 | 7.39 | 6.6 | 0.419 | 0.0781 | 1.4 |
| 176 | 7.42 | 6.5 | 0.492 | 0.0743 | 2.1 |
| 177 | 7.44 | 6.5 | 0.518 | 0.0755 | 1.9 |
| 178 | 7.50 | 6.5 | 0.494 | 0.0925 | 1.5 |
| 179 | 7.51 | 6.5 | 0.388 | 0.0873 | 1.0 |
| 180 | 7.56 | 6.5 | 0.497 | 0.0725 | 1.9 |

The heat capacity comes to 1.27 MJ/(m³ K), and the last column to 0.603 W/(m K). The mean mode moves at 0.47 km/s and has a width of 0.066 THz, against a mean spacing between branches of 7.92/180 = 0.044 THz. Weighted by the particle conductivity, the median speed is 1.23 km/s, the median lifetime 3.8 ps and the median mean free path 4.2 nm.

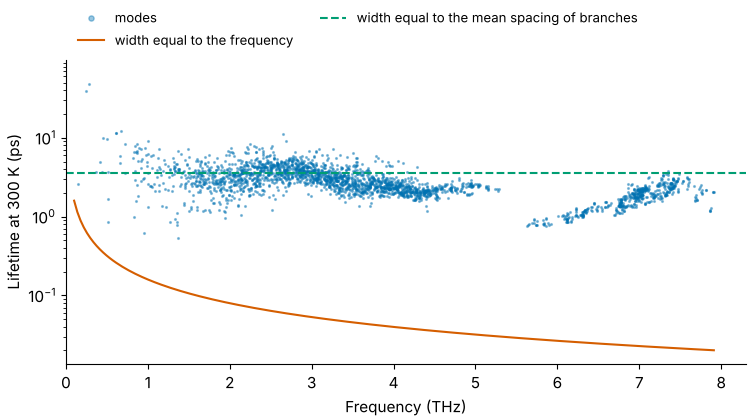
The lifetimes at 300 K of 2,500 modes of S10, picked at random from the mesh's distinct wave vectors. Modes below the dashed line overlap their neighbours, as do some above it where branches crowd. Below the solid line a mode would hardly oscillate, and none of those drawn lies there.

#### The conductivity

Conductivities are in W/(m K). x, y and z are the Cartesian axes in which the conventional cell's unit vectors are a = (1.000, 0.000, 0.000), b = (0.283, 0.959, 0.000), c = (0.023, 0.002, 1.000).

| T (K) | xx | yy | zz | yz | xz | xy | Mean as particles | Mean between branches | Mean in total | Width ÷ frequency, capped at 100%, mean by heat capacity |
| --- | --- | --- | --- | --- | --- | --- | --- | --- | --- | --- |
| 50 | 7.755 | 2.676 | 0.363 | 0.057 | 0.001 | 0.000 | 3.472 | 0.126 | 3.598 | 0.3% |
| 100 | 4.275 | 1.445 | 0.358 | 0.043 | 0.001 | 0.000 | 1.769 | 0.257 | 2.026 | 0.7% |
| 150 | 3.061 | 1.085 | 0.375 | 0.041 | 0.000 | 0.000 | 1.192 | 0.315 | 1.507 | 1.0% |
| 200 | 2.433 | 0.912 | 0.388 | 0.041 | 0.000 | 0.000 | 0.899 | 0.345 | 1.244 | 1.4% |
| 300 | 1.784 | 0.742 | 0.403 | 0.041 | 0.000 | 0.000 | 0.603 | 0.374 | 0.976 | 2.0% |
| 400 | 1.449 | 0.656 | 0.410 | 0.041 | 0.000 | 0.000 | 0.453 | 0.385 | 0.838 | 2.7% |
| 500 | 1.242 | 0.602 | 0.412 | 0.041 | 0.000 | 0.000 | 0.363 | 0.390 | 0.752 | 3.4% |
| 600 | 1.101 | 0.565 | 0.412 | 0.040 | 0.000 | 0.000 | 0.302 | 0.390 | 0.693 | 4.0% |
| 750 | 0.955 | 0.526 | 0.409 | 0.039 | 0.000 | 0.000 | 0.242 | 0.388 | 0.630 | 5.0% |
| 900 | 0.854 | 0.497 | 0.404 | 0.038 | 0.000 | 0.000 | 0.202 | 0.383 | 0.585 | 6.0% |

At 300 K the principal values are 0.398, 0.747 and 1.78, and the terms between branches give 38% of the mean. From 300 to 600 K the mean goes as T to the power −0.50, where particles with a classical heat capacity would give −1. The value at 50 K hangs on few modes, and is the least sure.

With the heat capacity C, the mean conductivity gives the diffusivity κ/C, which sets how fast a change of temperature spreads, and the effusivity √(κC), which sets how much heat a surface takes up.

| T (K) | κ (W/(m K)) | C (MJ/(m³ K)) | Diffusivity (mm²/s) | Effusivity (W √s/(m² K)) |
| --- | --- | --- | --- | --- |
| 100 | 2.03 | 0.990 | 2.05 | 1420 |
| 300 | 0.976 | 1.27 | 0.768 | 1110 |
| 600 | 0.693 | 1.31 | 0.530 | 950 |

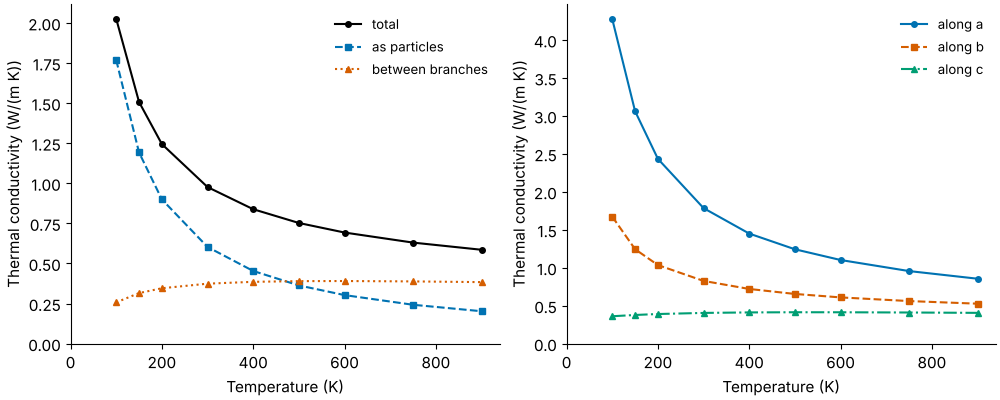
The lattice's thermal conductivity of S10, from the first run (on a mesh, with Lorentzian lines), as the mean over directions with its two parts (left), and in total along the conventional cell's axes (right).

#### Which phonons carry it

| Frequency (THz) | Particle conductivity at 300 K (mW/(m K)) |
| --- | --- |
| 0.00 to 0.40 | 1.8 |
| 0.40 to 0.79 | 39.7 |
| 0.79 to 1.19 | 106.5 |
| 1.19 to 1.58 | 92.8 |
| 1.58 to 1.98 | 75.3 |
| 1.98 to 2.37 | 62.5 |
| 2.37 to 2.77 | 57.4 |
| 2.77 to 3.16 | 62.7 |
| 3.16 to 3.56 | 34.4 |
| 3.56 to 3.96 | 27.2 |
| 3.96 to 4.35 | 11.0 |
| 4.35 to 4.75 | 2.6 |
| 4.75 to 5.14 | 1.5 |
| 5.14 to 5.54 | 0.3 |
| 5.54 to 5.93 | 0.3 |
| 5.93 to 6.33 | 0.5 |
| 6.33 to 6.72 | 0.5 |
| 6.72 to 7.12 | 4.9 |
| 7.12 to 7.52 | 13.4 |
| 7.52 to 7.91 | 7.5 |

| Mean free path up to (nm) | Share of the particle conductivity |
| --- | --- |
| 0.48 | 0.7% |
| 0.96 | 3.8% |
| 1.9 | 16.0% |
| 3.9 | 47.1% |
| 7.7 | 71.8% |
| 15 | 88.1% |
| 31 | 96.5% |

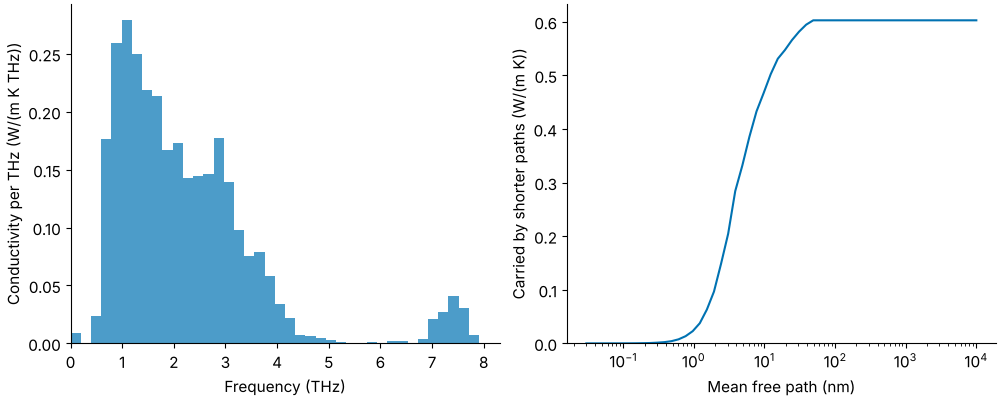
Which phonons of S10 carry the particle part of the conductivity at 300 K, by frequency (left) and accumulated over mean free path (right). Half of it comes from under 1.9 THz, and half from paths shorter than 4.2 nm.

Walls a distance L apart add a rate of about v/L to each mode. This is the mean conductivity with them, taking the terms between branches as unchanged, beside that of an isotopically pure crystal.

| T (K) | Large crystal | L = 10 nm | L = 30 nm | L = 100 nm | L = 1,000 nm | No isotopes |
| --- | --- | --- | --- | --- | --- | --- |
| 100 | 2.03 | 0.956 | 1.35 | 1.71 | 1.98 | 2.03 |
| 300 | 0.976 | 0.769 | 0.874 | 0.938 | 0.972 | 0.977 |
| 600 | 0.693 | 0.625 | 0.663 | 0.683 | 0.692 | 0.693 |

#### Convergence

At 300 K, as means over directions in W/(m K):

| Run | Wave vectors | Range of the constants (Å) | As particles | Between branches | Total |
| --- | --- | --- | --- | --- | --- |
| Main | 66 | 6.73 | 0.603 | 0.374 | 0.976 |
| Coarser mesh | 32 | 6.73 | 0.505 | 0.376 | 0.881 |
| Coarser mesh and shorter range | 32 | 5.52 | 0.538 | 0.374 | 0.912 |

The conductivity of S10 by mesh, at 300 K in W/(m K):

| Run | Wave vectors | Of those, on the line through Γ along the cell's longest repeat | Along that repeat | Along a | Along b | Along c | Mean | Largest share of the particle part in one mode and its images |
| --- | --- | --- | --- | --- | --- | --- | --- | --- |
| Main | 66 | 1 | 0.403 | 1.78 | 0.826 | 0.404 | 0.976 | 1% |
| Second run | 108 | 3 | 0.526 | 1.50 | 0.847 | 0.526 | 0.938 | 4% |

The runs' differences give an error bar on the mean at 300 K. Where the finer mesh gives more, what a mesh misses is taken to go as its spacing.

| Source | Arithmetic | Change (W/(m K)) |
| --- | --- | --- |
| Mesh, carried on to an endless one | (0.976 − 0.881)/(∛(66/32) − 1) | 0.348 |
| Range of the constants | 0.912 − 0.881 | 0.031 |

The root of the sum of their squares is 0.349 W/(m K).

A finite mesh misses the longest sound waves, and relaxation times treat collisions that keep the crystal momentum as if they resisted the flow. Both tend to make the value too low, and leaving out four-phonon scattering and defects makes it too high.

### The polymorph's values

At 300 K the mean is 1.0 ± 0.3 W/(m K). That bar is the mean's alone, and covers the mesh and the range of the third-order constants, but those constants weren't tested against DFT for S10. It doesn't cover the harmonic supercell's size, four-phonon scattering, the shift of frequencies with temperature or defects, which may matter more.

At 300 K S10 conducts 1.78, 0.826 and 0.404 W/(m K) along its conventional axes a, b and c. Half of its particle part comes from mean free paths under 4.2 nm, and grains of 30 nm would bring the mean down to 0.874 W/(m K).

The main mesh of S10 misses the sound waves that run straight along the cell's longest repeat. It gives 0.403 W/(m K) that way at 300 K, against 0.526 on 108 wave vectors, which include them, and the mean goes from 0.976 to 0.938. A mesh that is fine along that line and coarse across it can overstate those waves instead. The bar doesn't cover this, and the anisotropy and the course with temperature in that direction are no surer than these differences. This is the lattice's part alone. If it is a metal, as in the DFT that relaxed it, the electrons carry heat too and scatter the phonons, and both are left out. With the force constants interpolated between the supercell's own wave vectors, S10 has imaginary modes down to 0.60i THz, which are left out of any sum that meets them. At q = (0, 1/2, 0) in the conventional cell's reciprocal axes, interpolation gives 0.60i THz, and a supercell that holds that wave vector gives 0.60i THz. So the structure may distort when cold, and values that hang on the lowest modes are unsure. The values are for a perfect crystal, and assume that the phase survives at each temperature.

Further known sources of error: the mesh of k-points or wave vectors.

## Inelastic neutron scattering of polymorph S10

The phonons here are calculated in the learned interatomic potential that was used for the structure search.

A neutron that creates a phonon loses that phonon's energy, so the scattering at each momentum transfer Q maps the spectrum. For one mode of angular frequency ω and eigenvector e, the strength is |Σ b·exp(−Q·U·Q/2)·(Q·e)/√m|²·(n + 1)·ħ/(2ω). Σ runs over the primitive cell's N atoms, b is the natural element's coherent scattering length in pymatgen's table, U the atom's mean square displacement, m its mass and n the mode's occupation. The dynamical matrix is taken at Q with the atoms' positions in its phases, so e already holds the phase factor through which the atoms interfere. S(Q, E) is the sum of the strengths in an energy bin, averaged over the directions of Q, and divided by N and by the bin's width. Modes under 0.1 THz are left out.

### Polymorph S10

The phonons are the learned potential's, from a supercell of 3360 atoms. In each of 40 shells of Q, 0.25 1/Å thick, 100 vectors were drawn at random. The table gives S(Q, E) in thousandths of fm² per meV and atom, averaged over ranges of Q in 1/Å. Empty rows are skipped. Below the optical modes the scattering comes from few of the vectors, and is the least sure. Warming fills the low modes, but its thermal factor also weakens every one-phonon line, so the warm spectrum can lie under the cold one at high energies.

| Energy (meV) | 20 K, Q 0 to 2 | 20 K, Q 2 to 4 | 20 K, Q 4 to 6 | 20 K, Q 6 to 8 | 20 K, Q 8 to 10 | 300 K, Q 2 to 10 |
| --- | --- | --- | --- | --- | --- | --- |
| 0.0 to 0.9 | 0.2 | 10.7 | 13.5 | 30.8 | 67.1 | 103.7 |
| 0.9 to 1.7 | 1.2 | 26.7 | 71.0 | 83.2 | 165.3 | 406.8 |
| 1.7 to 2.6 | 2.4 | 27.4 | 51.8 | 99.1 | 168.1 | 332.5 |
| 2.6 to 3.4 | 2.2 | 24.8 | 53.5 | 94.8 | 177.5 | 315.7 |
| 3.4 to 4.3 | 3.9 | 32.4 | 87.4 | 169.5 | 263.4 | 391.8 |
| 4.3 to 5.1 | 2.9 | 34.3 | 90.5 | 152.8 | 244.5 | 351.1 |
| 5.1 to 6.0 | 3.9 | 42.7 | 106.2 | 203.7 | 293.4 | 380.7 |
| 6.0 to 6.8 | 3.9 | 50.1 | 126.4 | 236.1 | 370.0 | 464.1 |
| 6.8 to 7.7 | 5.3 | 62.4 | 152.6 | 302.4 | 440.4 | 518.4 |
| 7.7 to 8.5 | 6.0 | 66.7 | 178.4 | 339.6 | 510.0 | 538.6 |
| 8.5 to 9.4 | 7.9 | 78.0 | 211.3 | 387.5 | 575.0 | 588.8 |
| 9.4 to 10.2 | 8.1 | 75.9 | 218.4 | 379.8 | 572.4 | 556.7 |
| 10.2 to 11.1 | 8.1 | 73.1 | 206.9 | 359.9 | 529.0 | 498.2 |
| 11.1 to 11.9 | 7.7 | 66.1 | 182.9 | 315.9 | 489.0 | 423.8 |
| 11.9 to 12.8 | 7.9 | 66.5 | 168.8 | 307.1 | 473.4 | 383.2 |
| 12.8 to 13.6 | 8.6 | 62.0 | 158.2 | 282.9 | 449.8 | 337.8 |
| 13.6 to 14.5 | 8.7 | 61.3 | 150.9 | 294.9 | 447.5 | 320.1 |
| 14.5 to 15.3 | 8.4 | 52.8 | 134.9 | 265.1 | 385.8 | 271.9 |
| 15.3 to 16.2 | 7.8 | 46.6 | 122.8 | 231.8 | 355.0 | 241.4 |
| 16.2 to 17.0 | 8.1 | 48.6 | 124.7 | 235.0 | 383.3 | 243.7 |
| 17.0 to 17.9 | 7.3 | 39.9 | 102.5 | 195.3 | 310.6 | 198.2 |
| 17.9 to 18.7 | 5.0 | 26.7 | 65.2 | 119.0 | 186.9 | 120.1 |
| 18.7 to 19.6 | 2.2 | 10.7 | 31.4 | 54.7 | 87.0 | 54.5 |
| 19.6 to 20.4 | 2.3 | 11.7 | 32.1 | 61.2 | 87.0 | 56.0 |
| 20.4 to 21.3 | 1.1 | 5.1 | 14.9 | 28.2 | 41.3 | 25.3 |
| 21.3 to 22.2 | 0.4 | 1.8 | 4.7 | 9.0 | 8.7 | 6.9 |
| 23.0 to 23.9 | 0.3 | 2.0 | 3.8 | 6.7 | 9.5 | 5.6 |
| 23.9 to 24.7 | 0.5 | 3.1 | 7.6 | 15.8 | 22.3 | 11.8 |
| 24.7 to 25.6 | 1.0 | 4.6 | 10.7 | 22.4 | 31.4 | 16.3 |
| 25.6 to 26.4 | 1.3 | 6.6 | 16.6 | 31.8 | 45.9 | 23.5 |
| 26.4 to 27.3 | 0.8 | 4.0 | 9.6 | 19.5 | 27.1 | 13.6 |
| 27.3 to 28.1 | 1.6 | 7.5 | 18.2 | 35.1 | 51.6 | 24.1 |
| 28.1 to 29.0 | 2.7 | 14.0 | 34.6 | 59.0 | 92.0 | 43.9 |
| 29.0 to 29.8 | 2.6 | 13.8 | 33.8 | 59.7 | 90.3 | 43.5 |
| 29.8 to 30.7 | 2.6 | 12.5 | 33.1 | 54.7 | 87.8 | 41.3 |
| 30.7 to 31.5 | 1.0 | 4.3 | 12.4 | 20.8 | 33.5 | 15.3 |
| 31.5 to 32.4 | 0.7 | 2.9 | 9.5 | 13.9 | 20.3 | 10.1 |
| 32.4 to 33.2 | 0.2 | 0.9 | 2.8 | 4.7 | 6.1 | 3.1 |

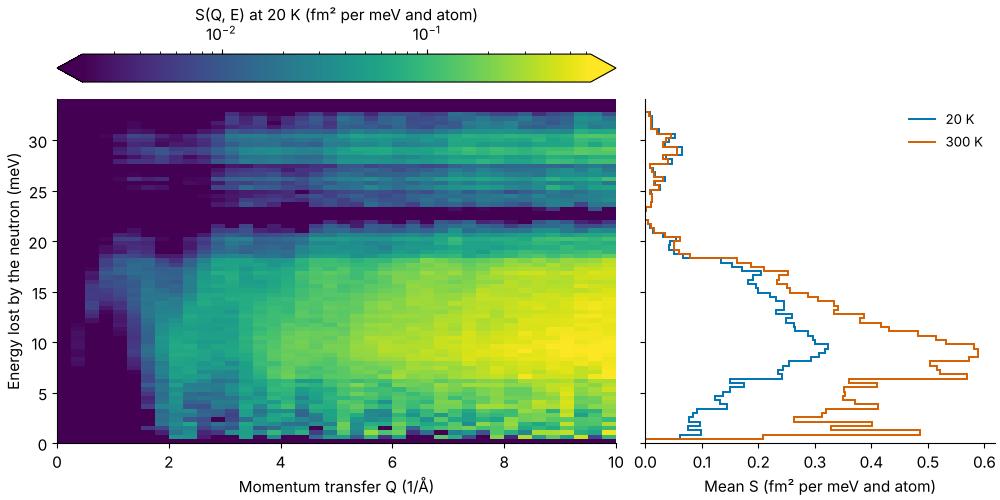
The coherent one-phonon scattering by a powder of S10 at 20 K (left, on a logarithmic scale), and its mean over Q from 2 to 10 1/Å at two temperatures (right). The speckle comes from sampling 100 vectors in each shell of Q.

These are the peaks of the mean spectrum at 20 K. A peak is a bin, 0.43 meV wide, that stands over three combined standard errors above the dip between it and any higher one. The search starts after the first bin that lies wholly above 0.1 THz, and at most the ten highest are listed.

| Energy (meV) | THz | S (fm² per meV and atom) | Standard error of S over ten batches of directions |
| --- | --- | --- | --- |
| 9.6 | 2.32 | 0.3233 | ±0.0055 |
| 13.8 | 3.35 | 0.2456 | ±0.0032 |
| 16.8 | 4.07 | 0.2053 | ±0.0037 |
| 20.2 | 4.89 | 0.0533 | ±0.0011 |
| 24.1 | 5.82 | 0.0122 | ±0.0005 |
| 25.3 | 6.13 | 0.0251 | ±0.0008 |
| 26.2 | 6.33 | 0.0342 | ±0.0016 |
| 27.9 | 6.75 | 0.0473 | ±0.0011 |
| 29.2 | 7.06 | 0.0641 | ±0.0012 |
| 30.5 | 7.36 | 0.0523 | ±0.0013 |

### Limits

The bars cover the sampling alone. Incoherent scattering, absorption, scattering by several phonons and the modes' widths are left out, as is which Q and E an instrument can reach. With the force constants interpolated between the supercell's own wave vectors, S10 has imaginary modes down to 0.60i THz, which are left out of any sum that meets them. At q = (0, 1/2, 0) in the conventional cell's reciprocal axes, interpolation gives 0.60i THz, and a supercell that holds that wave vector gives 0.60i THz. So the structure may distort when cold, and values that hang on the lowest modes are unsure.

## Powder patterns and thermal motion of polymorph S10

DFT here is VASP in r²SCAN+rVV10.

The phonons here are calculated in the learned interatomic potential that was used for the structure search.

A powder pattern is how a laboratory would recognise the phase. The lines' places follow from the cell by Bragg's law, λ = 2d sin θ, and their strengths from the structure factor F = Σ f·exp(−2π² g·U·g)·exp(2πi g·r), summed over the atoms. Here g is the reciprocal vector of length 1/d, r an atom's place, U its tensor of mean square displacements, and f its scattering strength. For X-rays f starts at the atomic number and falls with sin θ/λ, and for neutrons it's a fixed length, which doesn't grow with the atomic number. Both come from standard tables for neutral, natural atoms. The wavelength is set to λ = 1.5406 Å (copper Kα₁) throughout.

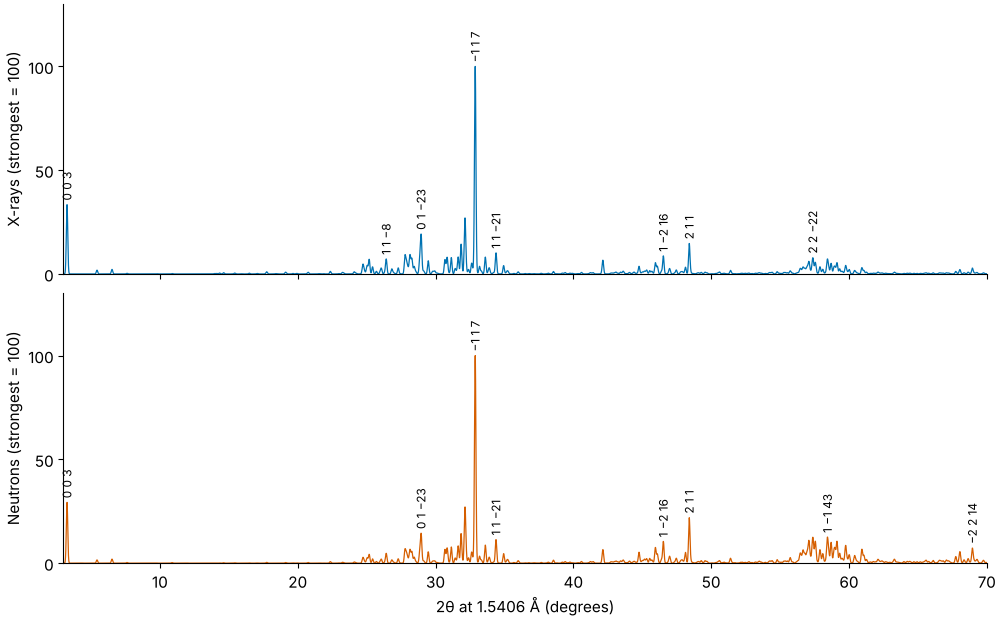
The calculated powder pattern of S10, for X-rays (top) and neutrons (bottom). Lines are given a full width of 0.12°, and some strong peaks are labelled, in the conventional cell of S10, by the reflection that adds the most at their top.

### Polymorph S10

DFT's static cell, in P1, has a = 3.741, b = 6.606 and c = 80.864 Å, with α = 89.5°, β = 88.7° and γ = 73.6°. The thermal strain comes from the learned potential's phonons in twelve strained cells. To first order it is the elastic compliance times Σ E·γ/V, where E is a mode's energy with its zero-point part, γ its Grüneisen tensor and V the volume. At 300 K that gives 0.44%, 0.21% and 0.46% along a, b and c. The cell then has a = 3.758, b = 6.620 and c = 81.236 Å, with α = 89.4°, β = 88.7° and γ = 73.5°, which is 1.1% larger in volume. The fractional coordinates are left as DFT's.

#### Thermal motion

An atom of mass m has U = Σ E·e·e*/(m·ω²), averaged over the mesh's wave vectors and summed over the branches, where E is a mode's energy with its zero-point part and e the atom's part of its eigenvector. These come from the learned potential's harmonic phonons, on a mesh of 22×12×2. A finite mesh misses a little of the longest waves' motion. At 300 K the distinct sites have the following, in Å², with B = 8π²U for the mean.

| Element and Wyckoff letter | x | y | z | Least U | Middle | Greatest | Mean U | B |
| --- | --- | --- | --- | --- | --- | --- | --- | --- |
| Al a | 0.5848 | 0.5332 | 0.6434 | 0.0118 | 0.0145 | 0.0159 | 0.0141 | 1.11 |
| Al a | 0.2698 | 0.8227 | 0.9669 | 0.0108 | 0.0124 | 0.0143 | 0.0125 | 0.99 |
| Al a | 0.4776 | 0.4636 | 0.9094 | 0.0120 | 0.0125 | 0.0137 | 0.0128 | 1.01 |
| Al a | 0.4259 | 0.6123 | 0.8642 | 0.0121 | 0.0135 | 0.0153 | 0.0136 | 1.08 |
| Al a | 0.0470 | 0.8884 | 0.3621 | 0.0117 | 0.0147 | 0.0150 | 0.0138 | 1.09 |
| Al a | 0.1304 | 0.5223 | 0.5632 | 0.0118 | 0.0136 | 0.0141 | 0.0132 | 1.04 |
| Al a | 0.3369 | 0.1668 | 0.5055 | 0.0108 | 0.0127 | 0.0142 | 0.0126 | 0.99 |
| Al a | 0.5454 | 0.8062 | 0.4485 | 0.0127 | 0.0133 | 0.0148 | 0.0136 | 1.07 |
| Al a | 0.0621 | 0.1809 | 0.0255 | 0.0112 | 0.0121 | 0.0140 | 0.0124 | 0.98 |
| Al a | 0.5936 | 0.8718 | 0.2817 | 0.0117 | 0.0137 | 0.0142 | 0.0132 | 1.04 |
| Al a | 0.7994 | 0.5139 | 0.2254 | 0.0120 | 0.0124 | 0.0137 | 0.0127 | 1.00 |
| Al a | 0.7475 | 0.6602 | 0.1798 | 0.0121 | 0.0128 | 0.0145 | 0.0131 | 1.04 |
| Sr a | 0.8784 | 0.8102 | 0.7707 | 0.0222 | 0.0278 | 0.0608 | 0.0369 | 2.91 |
| Sr a | 0.4255 | 0.7701 | 0.7193 | 0.0228 | 0.0276 | 0.0769 | 0.0424 | 3.35 |
| Sr a | 0.6024 | 0.3298 | 0.7952 | 0.0191 | 0.0233 | 0.0332 | 0.0252 | 1.99 |
| Sr a | 0.1517 | 0.2902 | 0.7451 | 0.0214 | 0.0270 | 0.0719 | 0.0401 | 3.16 |
| Sr a | 0.6999 | 0.2506 | 0.6953 | 0.0171 | 0.0172 | 0.0365 | 0.0236 | 1.87 |
| Sr a | 0.1593 | 0.6125 | 0.4148 | 0.0122 | 0.0127 | 0.0132 | 0.0127 | 1.00 |
| Sr a | 0.9037 | 0.4211 | 0.1035 | 0.0209 | 0.0296 | 0.0365 | 0.0290 | 2.29 |
| Sr a | 0.1759 | 0.9024 | 0.0790 | 0.0158 | 0.0171 | 0.0260 | 0.0196 | 1.55 |
| Sr a | 0.6313 | 0.9410 | 0.1284 | 0.0157 | 0.0166 | 0.0250 | 0.0191 | 1.51 |
| Y a | 0.3252 | 0.8619 | 0.8166 | 0.0144 | 0.0146 | 0.0211 | 0.0167 | 1.32 |
| Y a | 0.9392 | 0.4713 | 0.9799 | 0.0094 | 0.0100 | 0.0107 | 0.0100 | 0.79 |
| Y a | 0.6000 | 0.1749 | 0.9542 | 0.0096 | 0.0100 | 0.0106 | 0.0100 | 0.79 |
| Y a | 0.8741 | 0.6427 | 0.9376 | 0.0092 | 0.0108 | 0.0109 | 0.0103 | 0.81 |
| Y a | 0.1549 | 0.0980 | 0.9205 | 0.0097 | 0.0098 | 0.0105 | 0.0100 | 0.79 |
| Y a | 0.8198 | 0.7957 | 0.8927 | 0.0100 | 0.0114 | 0.0118 | 0.0111 | 0.87 |
| Y a | 0.7533 | 0.9705 | 0.8513 | 0.0108 | 0.0111 | 0.0118 | 0.0112 | 0.89 |
| Y a | 0.0892 | 0.2698 | 0.8801 | 0.0097 | 0.0112 | 0.0121 | 0.0110 | 0.87 |
| Y a | 0.9835 | 0.7080 | 0.6708 | 0.0116 | 0.0120 | 0.0133 | 0.0123 | 0.97 |
| Y a | 0.0285 | 0.4343 | 0.8370 | 0.0108 | 0.0124 | 0.0130 | 0.0121 | 0.95 |
| Y a | 0.2612 | 0.1679 | 0.6559 | 0.0109 | 0.0111 | 0.0116 | 0.0112 | 0.88 |
| Y a | 0.6653 | 0.0029 | 0.9966 | 0.0093 | 0.0103 | 0.0112 | 0.0103 | 0.81 |
| Y a | 0.3877 | 0.5414 | 0.0138 | 0.0097 | 0.0101 | 0.0105 | 0.0101 | 0.80 |
| Y a | 0.5189 | 0.7167 | 0.5920 | 0.0090 | 0.0111 | 0.0123 | 0.0108 | 0.85 |
| Y a | 0.7898 | 0.1873 | 0.5795 | 0.0098 | 0.0104 | 0.0141 | 0.0114 | 0.90 |
| Y a | 0.4512 | 0.8918 | 0.5521 | 0.0094 | 0.0100 | 0.0110 | 0.0101 | 0.80 |
| Y a | 0.7323 | 0.3469 | 0.5347 | 0.0095 | 0.0106 | 0.0109 | 0.0103 | 0.81 |
| Y a | 0.0077 | 0.8125 | 0.5182 | 0.0096 | 0.0100 | 0.0105 | 0.0100 | 0.79 |
| Y a | 0.6687 | 0.5166 | 0.4920 | 0.0095 | 0.0101 | 0.0111 | 0.0102 | 0.81 |
| Y a | 0.9420 | 0.9856 | 0.4763 | 0.0098 | 0.0108 | 0.0108 | 0.0105 | 0.83 |
| Y a | 0.2265 | 0.4349 | 0.4578 | 0.0100 | 0.0102 | 0.0127 | 0.0110 | 0.87 |
| Y a | 0.4435 | 0.0680 | 0.3898 | 0.0107 | 0.0110 | 0.0123 | 0.0114 | 0.90 |
| Y a | 0.8947 | 0.1249 | 0.4310 | 0.0105 | 0.0107 | 0.0141 | 0.0118 | 0.93 |
| Y a | 0.7238 | 0.5227 | 0.3746 | 0.0102 | 0.0103 | 0.0115 | 0.0107 | 0.84 |
| Y a | 0.1935 | 0.3439 | 0.6155 | 0.0094 | 0.0109 | 0.0136 | 0.0113 | 0.89 |
| Y a | 0.9198 | 0.8785 | 0.6281 | 0.0100 | 0.0108 | 0.0143 | 0.0117 | 0.92 |
| Y a | 0.9829 | 0.0665 | 0.3105 | 0.0089 | 0.0109 | 0.0123 | 0.0107 | 0.85 |
| Y a | 0.2532 | 0.5368 | 0.2981 | 0.0097 | 0.0104 | 0.0136 | 0.0112 | 0.89 |
| Y a | 0.9145 | 0.2408 | 0.2705 | 0.0095 | 0.0100 | 0.0106 | 0.0100 | 0.79 |
| Y a | 0.1954 | 0.6951 | 0.2534 | 0.0094 | 0.0101 | 0.0118 | 0.0105 | 0.83 |
| Y a | 0.4766 | 0.1490 | 0.2367 | 0.0096 | 0.0098 | 0.0101 | 0.0098 | 0.78 |
| Y a | 0.1417 | 0.8454 | 0.2085 | 0.0097 | 0.0114 | 0.0115 | 0.0109 | 0.86 |
| Y a | 0.0712 | 0.0243 | 0.1676 | 0.0105 | 0.0105 | 0.0110 | 0.0107 | 0.84 |
| Y a | 0.4103 | 0.3190 | 0.1959 | 0.0098 | 0.0108 | 0.0120 | 0.0109 | 0.86 |
| Y a | 0.4569 | 0.3627 | 0.0543 | 0.0107 | 0.0116 | 0.0129 | 0.0117 | 0.92 |
| Y a | 0.3494 | 0.4826 | 0.1527 | 0.0110 | 0.0119 | 0.0132 | 0.0120 | 0.95 |
| Y a | 0.7282 | 0.8352 | 0.0396 | 0.0102 | 0.0104 | 0.0117 | 0.0108 | 0.85 |
| Y a | 0.6561 | 0.6971 | 0.3341 | 0.0093 | 0.0108 | 0.0132 | 0.0111 | 0.88 |
| Y a | 0.3829 | 0.2318 | 0.3466 | 0.0097 | 0.0106 | 0.0140 | 0.0114 | 0.90 |

| T (K) | Mean U of Al | Mean U of Sr | Mean U of Y |
| --- | --- | --- | --- |
| 0 | 0.0035 | 0.0028 | 0.0020 |
| 100 | 0.0055 | 0.0096 | 0.0041 |
| 200 | 0.0092 | 0.0185 | 0.0075 |
| 300 | 0.0131 | 0.0276 | 0.0110 |
| 400 | 0.0172 | 0.0368 | 0.0146 |
| 600 | 0.0255 | 0.0550 | 0.0218 |
| 900 | 0.0381 | 0.0825 | 0.0326 |

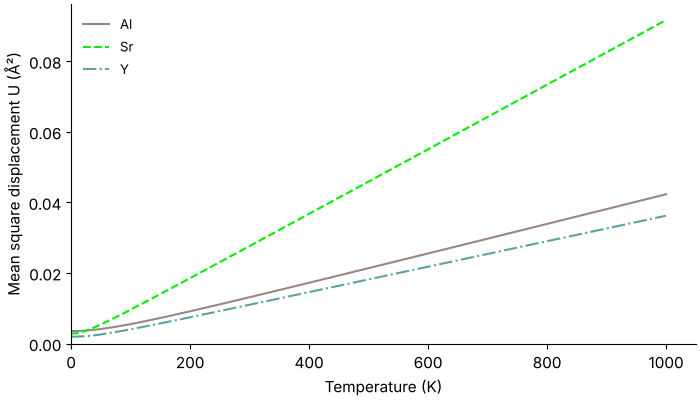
The harmonic mean square displacement along one direction in S10, averaged over directions and over each element's atoms. What remains at 0 K is zero-point motion.

#### The strongest X-ray line, worked through

For −1 1 7, d = 2.7218 Å, so 2θ = 32.88° and sin θ/λ = 0.1837 per Å. Each element's sum is over its atoms in the calculated cell of 60, and holds their phases and thermal factors.

| Element | f (electrons) | Sum, real part | Imaginary part |
| --- | --- | --- | --- |
| Al | 9.42 | −4.521 | 9.362 |
| Sr | 30.70 | −3.151 | 6.989 |
| Y | 31.35 | −13.922 | 29.546 |

Adding f times each sum gives |F| = 1357.2 electrons. The line's strength is |F|² times the number of equivalent reflections, 2, times the Lorentz and polarisation factor (1 + cos²2θ)/(sin²θ·cos θ) = 22.2. Neutrons have the same form without the factor 1 + cos²2θ.

#### Lines

From 2θ = 3.1° to 70°, 335 distinct reflections reach 1% of the strongest for X-rays or for neutrons. These are the 150 strongest. Reflections that overlap are listed apart.

| h k l | d (Å) | 2θ (°) | Equivalents | X-ray F (electrons) | X-ray strength (strongest = 100) | Neutron F (fm) | Neutron strength (strongest = 100) |
| --- | --- | --- | --- | --- | --- | --- | --- |
| 0 0 3 | 27.0714 | 3.26 | 2 | 124.8 | 94.1 | 32.1 | 83.5 |
| 0 0 5 | 16.2428 | 5.44 | 2 | 48.7 | 5.1 | 12.3 | 4.4 |
| 0 0 6 | 13.5357 | 6.52 | 2 | 64.0 | 6.2 | 16.5 | 5.5 |
| 0 1 −10 | 4.9920 | 17.75 | 2 | 119.5 | 2.8 | 19.4 | 1.1 |
| 0 1 16 | 3.9719 | 22.37 | 2 | 167.1 | 3.4 | 33.8 | 2.0 |
| 1 1 −1 | 3.5949 | 24.75 | 2 | 211.7 | 4.5 | 43.1 | 2.7 |
| 1 0 2 | 3.5949 | 24.75 | 2 | 210.5 | 4.4 | 42.9 | 2.7 |
| 0 1 19 | 3.5520 | 25.05 | 2 | 307.3 | 9.2 | 64.4 | 5.9 |
| 1 1 −4 | 3.5328 | 25.19 | 2 | 285.6 | 7.8 | 58.2 | 4.8 |
| 1 0 5 | 3.5325 | 25.19 | 2 | 293.2 | 8.2 | 59.8 | 5.0 |
| 1 1 −5 | 3.4997 | 25.43 | 2 | 216.7 | 4.4 | 43.9 | 2.7 |
| 1 0 6 | 3.4993 | 25.43 | 2 | 205.3 | 4.0 | 41.6 | 2.4 |
| 0 1 20 | 3.4268 | 25.98 | 2 | 172.4 | 2.7 | 38.1 | 1.9 |
| 0 1 −20 | 3.4147 | 26.07 | 2 | 259.4 | 6.0 | 56.9 | 4.3 |
| 1 1 −8 | 3.3705 | 26.42 | 2 | 316.5 | 8.7 | 67.2 | 5.8 |
| 1 0 9 | 3.3698 | 26.43 | 2 | 310.4 | 8.3 | 65.8 | 5.6 |
| 1 1 −10 | 3.2651 | 27.29 | 2 | 214.1 | 3.7 | 47.3 | 2.7 |
| 1 0 11 | 3.2644 | 27.30 | 2 | 209.5 | 3.6 | 46.2 | 2.6 |
| 1 1 −11 | 3.2085 | 27.78 | 2 | 373.0 | 10.8 | 84.1 | 8.3 |
| 1 0 12 | 3.2077 | 27.79 | 2 | 373.6 | 10.9 | 84.2 | 8.3 |
| 0 1 22 | 3.1966 | 27.89 | 2 | 438.4 | 14.9 | 103.8 | 12.5 |
| 0 1 −22 | 3.1858 | 27.98 | 2 | 326.5 | 8.2 | 72.1 | 6.0 |
| 0 2 −1 | 3.1711 | 28.12 | 2 | 402.1 | 12.3 | 88.3 | 8.9 |
| 0 2 2 | 3.1653 | 28.17 | 2 | 447.4 | 15.1 | 97.7 | 10.9 |
| 0 2 3 | 3.1538 | 28.27 | 2 | 412.1 | 12.7 | 91.2 | 9.4 |
| 0 2 −3 | 3.1510 | 28.30 | 2 | 290.8 | 6.3 | 66.8 | 5.0 |
| 0 2 −4 | 3.1340 | 28.46 | 2 | 321.7 | 7.7 | 75.3 | 6.3 |
| 0 2 6 | 3.0928 | 28.84 | 2 | 360.2 | 9.3 | 78.9 | 6.8 |
| 1 1 −13 | 3.0900 | 28.87 | 2 | 221.9 | 3.5 | 51.9 | 2.9 |
| 1 0 14 | 3.0892 | 28.88 | 2 | 221.1 | 3.5 | 51.6 | 2.9 |
| 0 2 −6 | 3.0875 | 28.89 | 2 | 197.6 | 2.8 | 46.6 | 2.4 |
| 0 1 −23 | 3.0807 | 28.96 | 2 | 834.9 | 49.7 | 186.3 | 37.5 |
| 0 2 7 | 3.0645 | 29.12 | 2 | 211.3 | 3.1 | 46.9 | 2.4 |
| 1 1 −14 | 3.0292 | 29.46 | 2 | 333.1 | 7.6 | 80.0 | 6.7 |
| 1 0 15 | 3.0283 | 29.47 | 2 | 342.7 | 8.1 | 82.2 | 7.1 |
| 0 2 9 | 2.9978 | 29.78 | 2 | 199.9 | 2.7 | 43.9 | 2.0 |
| 0 1 −24 | 2.9813 | 29.95 | 2 | 238.2 | 3.8 | 53.0 | 2.8 |
| 0 2 −11 | 2.9119 | 30.68 | 2 | 540.5 | 18.4 | 135.8 | 17.9 |
| 0 0 28 | 2.9005 | 30.80 | 2 | 233.6 | 3.4 | 52.9 | 2.7 |
| 0 1 25 | 2.8965 | 30.85 | 2 | 562.9 | 19.7 | 139.5 | 18.7 |
| 0 2 −12 | 2.8694 | 31.14 | 2 | 600.7 | 22.0 | 153.0 | 22.0 |
| 1 1 −17 | 2.8450 | 31.42 | 2 | 232.0 | 3.2 | 57.8 | 3.1 |
| 1 0 18 | 2.8441 | 31.43 | 2 | 257.4 | 4.0 | 64.2 | 3.8 |
| 0 2 13 | 2.8342 | 31.54 | 2 | 218.0 | 2.8 | 49.3 | 2.2 |
| 0 2 −13 | 2.8253 | 31.64 | 2 | 619.9 | 22.7 | 160.1 | 23.4 |
| 0 1 26 | 2.8070 | 31.85 | 2 | 812.8 | 38.4 | 205.6 | 38.2 |
| 1 1 −18 | 2.7841 | 32.12 | 2 | 761.1 | 33.1 | 192.8 | 33.0 |
| 1 0 19 | 2.7832 | 32.13 | 2 | 744.8 | 31.7 | 188.7 | 31.6 |
| 0 2 −14 | 2.7799 | 32.17 | 2 | 418.8 | 10.0 | 109.6 | 10.6 |
| −1 1 4 | 2.7777 | 32.20 | 2 | 286.0 | 4.6 | 78.4 | 5.4 |
| 1 2 5 | 2.7773 | 32.21 | 2 | 290.2 | 4.8 | 79.3 | 5.6 |
| −1 1 5 | 2.7619 | 32.39 | 2 | 223.9 | 2.8 | 61.4 | 3.3 |
| 1 2 6 | 2.7614 | 32.40 | 2 | 230.7 | 3.0 | 63.1 | 3.5 |
| −1 1 6 | 2.7432 | 32.62 | 2 | 333.8 | 6.2 | 86.4 | 6.4 |
| 1 2 7 | 2.7426 | 32.62 | 2 | 368.8 | 7.5 | 95.4 | 7.9 |
| 0 2 −15 | 2.7335 | 32.73 | 2 | 264.9 | 3.8 | 69.1 | 4.1 |
| 1 1 −19 | 2.7239 | 32.85 | 2 | 742.1 | 29.9 | 190.9 | 31.1 |
| 1 0 20 | 2.7230 | 32.87 | 2 | 768.6 | 32.1 | 197.8 | 33.3 |
| 0 1 27 | 2.7223 | 32.87 | 2 | 708.4 | 27.3 | 181.9 | 28.2 |
| −1 1 7 | 2.7218 | 32.88 | 2 | 1357.2 | 100.0 | 342.8 | 100.0 |
| 1 2 8 | 2.7212 | 32.89 | 2 | 1339.8 | 97.4 | 338.4 | 97.4 |
| −1 1 8 | 2.6979 | 33.18 | 2 | 266.1 | 3.8 | 64.9 | 3.5 |
| 1 2 9 | 2.6973 | 33.19 | 2 | 294.3 | 4.6 | 72.0 | 4.3 |
| 0 2 −16 | 2.6865 | 33.32 | 2 | 270.0 | 3.8 | 71.6 | 4.3 |
| 1 1 −20 | 2.6645 | 33.61 | 2 | 480.5 | 12.0 | 125.6 | 12.9 |
| 1 0 21 | 2.6637 | 33.62 | 2 | 456.8 | 10.8 | 119.5 | 11.7 |
| 0 1 28 | 2.6420 | 33.90 | 2 | 333.4 | 5.6 | 87.7 | 6.2 |
| 1 1 −21 | 2.6062 | 34.38 | 2 | 540.5 | 14.4 | 143.7 | 16.2 |
| 1 0 22 | 2.6054 | 34.39 | 2 | 531.4 | 13.9 | 141.3 | 15.6 |
| 0 1 29 | 2.5659 | 34.94 | 2 | 486.6 | 11.3 | 130.8 | 13.0 |
| 0 2 −19 | 2.5435 | 35.26 | 2 | 246.1 | 2.8 | 67.3 | 3.4 |
| 1 0 −30 | 2.1429 | 42.13 | 2 | 536.5 | 9.0 | 128.5 | 9.0 |
| 1 1 31 | 2.1422 | 42.15 | 2 | 531.3 | 8.9 | 127.4 | 8.8 |
| 0 1 −38 | 2.0231 | 44.76 | 2 | 554.0 | 8.4 | 156.9 | 12.0 |
| 0 3 12 | 2.0218 | 44.79 | 2 | 268.1 | 2.0 | 78.9 | 3.0 |
| 0 3 13 | 2.0065 | 45.15 | 2 | 340.8 | 3.1 | 99.9 | 4.8 |
| 0 3 14 | 1.9904 | 45.54 | 2 | 407.0 | 4.4 | 115.0 | 6.3 |
| 0 3 15 | 1.9734 | 45.95 | 2 | 747.6 | 14.5 | 209.4 | 20.4 |
| 1 3 −14 | 1.9675 | 46.10 | 2 | 419.5 | 4.5 | 107.6 | 5.4 |
| 1 −2 15 | 1.9674 | 46.10 | 2 | 413.7 | 4.4 | 106.1 | 5.2 |
| 0 3 16 | 1.9558 | 46.39 | 2 | 364.1 | 3.4 | 100.7 | 4.6 |
| 1 3 −15 | 1.9503 | 46.53 | 2 | 690.0 | 12.0 | 178.2 | 14.5 |
| 1 −2 16 | 1.9501 | 46.53 | 2 | 698.1 | 12.3 | 180.4 | 14.8 |
| 1 3 −16 | 1.9324 | 46.98 | 2 | 298.5 | 2.2 | 77.2 | 2.7 |
| 1 −2 17 | 1.9322 | 46.99 | 2 | 298.5 | 2.2 | 77.2 | 2.7 |
| 1 3 −17 | 1.9139 | 47.47 | 2 | 321.8 | 2.5 | 83.5 | 3.1 |
| 1 −2 18 | 1.9138 | 47.47 | 2 | 311.6 | 2.3 | 80.8 | 2.9 |
| 0 1 −41 | 1.8888 | 48.14 | 2 | 622.5 | 9.0 | 183.5 | 14.5 |
| 2 1 1 | 1.8788 | 48.41 | 2 | 1329.9 | 40.7 | 378.7 | 61.1 |
| 0 1 −42 | 1.8478 | 49.28 | 2 | 301.4 | 2.0 | 89.4 | 3.3 |
| −1 1 35 | 1.7766 | 51.39 | 2 | 301.1 | 1.8 | 82.9 | 2.7 |
| 1 3 −30 | 1.6483 | 55.72 | 2 | 284.5 | 1.4 | 88.8 | 2.7 |
| 1 −2 31 | 1.6481 | 55.73 | 2 | 289.8 | 1.4 | 90.5 | 2.8 |
| 0 0 50 | 1.6243 | 56.62 | 2 | 424.3 | 2.9 | 116.4 | 4.5 |
| 1 −3 6 | 1.6229 | 56.67 | 2 | 448.8 | 3.2 | 141.7 | 6.6 |
| 1 4 −5 | 1.6228 | 56.67 | 2 | 459.6 | 3.4 | 145.0 | 6.9 |
| 2 0 −21 | 1.6200 | 56.78 | 2 | 316.8 | 1.6 | 94.0 | 2.9 |
| 2 2 23 | 1.6195 | 56.80 | 2 | 318.7 | 1.6 | 94.3 | 2.9 |
| 2 3 3 | 1.6156 | 56.95 | 2 | 345.1 | 1.9 | 93.7 | 2.9 |
| −1 2 32 | 1.6122 | 57.08 | 2 | 607.7 | 5.8 | 184.1 | 11.1 |
| 1 3 33 | 1.6118 | 57.10 | 2 | 628.2 | 6.2 | 190.4 | 11.8 |
| −1 3 9 | 1.6055 | 57.34 | 2 | 497.3 | 3.9 | 139.0 | 6.3 |
| 1 4 10 | 1.6053 | 57.35 | 2 | 510.5 | 4.1 | 142.8 | 6.6 |
| 2 2 −22 | 1.6042 | 57.39 | 2 | 622.4 | 6.0 | 171.9 | 9.6 |
| 2 0 24 | 1.6039 | 57.41 | 2 | 623.3 | 6.1 | 172.3 | 9.6 |
| 1 0 −45 | 1.6004 | 57.54 | 2 | 625.1 | 6.1 | 193.4 | 12.0 |
| 1 1 46 | 1.5999 | 57.56 | 2 | 623.8 | 6.0 | 193.1 | 12.0 |
| −1 3 10 | 1.5994 | 57.58 | 2 | 321.9 | 1.6 | 91.1 | 2.7 |
| −1 2 33 | 1.5917 | 57.89 | 2 | 484.9 | 3.6 | 149.8 | 7.2 |
| 1 3 34 | 1.5913 | 57.90 | 2 | 455.4 | 3.2 | 140.8 | 6.3 |
| 1 3 −33 | 1.5866 | 58.09 | 2 | 404.9 | 2.5 | 130.1 | 5.4 |
| 1 −2 34 | 1.5863 | 58.10 | 2 | 418.0 | 2.7 | 134.3 | 5.7 |
| 2 3 −10 | 1.5788 | 58.41 | 2 | 414.2 | 2.6 | 128.6 | 5.2 |
| 2 −1 12 | 1.5787 | 58.41 | 2 | 404.1 | 2.4 | 125.4 | 4.9 |
| 1 2 −42 | 1.5784 | 58.42 | 2 | 539.5 | 4.4 | 151.9 | 7.3 |
| 1 −1 43 | 1.5781 | 58.44 | 2 | 556.3 | 4.6 | 156.7 | 7.7 |
| −1 3 13 | 1.5778 | 58.45 | 2 | 355.7 | 1.9 | 98.8 | 3.1 |
| 1 4 14 | 1.5776 | 58.45 | 2 | 361.0 | 2.0 | 100.3 | 3.2 |
| 2 0 −24 | 1.5765 | 58.50 | 2 | 400.0 | 2.4 | 122.4 | 4.7 |
| 2 2 26 | 1.5760 | 58.52 | 2 | 448.1 | 3.0 | 137.3 | 5.9 |
| 0 4 −6 | 1.5755 | 58.54 | 2 | 350.9 | 1.8 | 97.6 | 3.0 |
| 2 3 −11 | 1.5719 | 58.69 | 2 | 436.7 | 2.8 | 137.1 | 5.9 |
| 2 −1 13 | 1.5718 | 58.69 | 2 | 481.8 | 3.4 | 151.3 | 7.1 |
| 0 4 −7 | 1.5715 | 58.70 | 2 | 396.6 | 2.3 | 112.1 | 3.9 |
| −1 2 34 | 1.5714 | 58.71 | 2 | 416.3 | 2.6 | 129.6 | 5.2 |
| 1 3 35 | 1.5710 | 58.72 | 2 | 422.9 | 2.7 | 131.7 | 5.4 |
| 0 4 −8 | 1.5670 | 58.89 | 2 | 454.6 | 3.0 | 129.8 | 5.2 |
| 1 3 −34 | 1.5663 | 58.92 | 2 | 300.0 | 1.3 | 96.6 | 2.9 |
| 2 3 −12 | 1.5645 | 58.99 | 2 | 494.7 | 3.6 | 157.1 | 7.6 |
| 2 −1 14 | 1.5644 | 59.00 | 2 | 456.1 | 3.1 | 145.0 | 6.5 |
| 2 0 −25 | 1.5616 | 59.11 | 2 | 643.3 | 6.0 | 200.0 | 12.4 |
| 2 2 27 | 1.5611 | 59.13 | 2 | 598.9 | 5.2 | 186.3 | 10.7 |
| 0 3 −35 | 1.5605 | 59.16 | 2 | 493.6 | 3.6 | 140.0 | 6.0 |
| 2 3 −13 | 1.5567 | 59.32 | 2 | 324.0 | 1.5 | 103.9 | 3.3 |
| 2 −1 15 | 1.5566 | 59.32 | 2 | 321.2 | 1.5 | 103.1 | 3.3 |
| 0 4 −10 | 1.5564 | 59.33 | 2 | 509.0 | 3.8 | 145.9 | 6.5 |
| 2 0 −26 | 1.5466 | 59.75 | 2 | 531.5 | 4.0 | 167.1 | 8.5 |
| 0 4 12 | 1.5464 | 59.75 | 2 | 280.6 | 1.1 | 95.6 | 2.8 |
| 2 2 28 | 1.5460 | 59.77 | 2 | 559.9 | 4.5 | 176.0 | 9.4 |
| 0 3 −36 | 1.5404 | 60.01 | 2 | 502.8 | 3.6 | 145.1 | 6.4 |
| 1 0 −48 | 1.5194 | 60.93 | 2 | 535.8 | 3.9 | 172.3 | 8.8 |
| 1 1 49 | 1.5190 | 60.94 | 2 | 542.1 | 4.0 | 174.3 | 9.0 |
| 2 0 −28 | 1.5162 | 61.07 | 2 | 389.0 | 2.1 | 126.9 | 4.7 |
| 2 2 30 | 1.5156 | 61.09 | 2 | 369.8 | 1.9 | 120.8 | 4.3 |
| 0 2 53 | 1.3820 | 67.75 | 2 | 523.3 | 3.0 | 172.9 | 7.6 |
| 2 2 −37 | 1.3769 | 68.03 | 2 | 437.1 | 2.1 | 146.3 | 5.4 |
| 2 0 39 | 1.3765 | 68.06 | 2 | 446.3 | 2.1 | 149.5 | 5.6 |
| 2 4 15 | 1.3661 | 68.65 | 2 | 343.9 | 1.2 | 114.7 | 3.3 |
| −2 2 14 | 1.3609 | 68.95 | 2 | 606.2 | 3.8 | 200.3 | 9.9 |
| 2 4 16 | 1.3606 | 68.96 | 2 | 571.6 | 3.4 | 188.9 | 8.8 |

### Limits

Texture, absorption, anomalous scattering and diffuse scattering are left out. With the force constants interpolated between the supercell's own wave vectors, S10 has imaginary modes down to 0.60i THz, which are left out of any sum that meets them. At q = (0, 1/2, 0) in the conventional cell's reciprocal axes, interpolation gives 0.60i THz, and a supercell that holds that wave vector gives 0.60i THz. So the structure may distort when cold, and values that hang on the lowest modes are unsure.

DFT did not finish relaxing S10, so its peaks' angles, and their shifts in the learned potential's cell, are for a cell that isn't at DFT's minimum.

## Local structure and the atoms' vibrations of polymorph S10

The phonons here are calculated in the learned interatomic potential that was used for the structure search.

Total scattering and X-ray absorption fine structure see distances between atoms, blurred by vibration. Neighbours tend to move together, so the blur is less than their separate motions would give. For two atoms joined by the unit vector d, the mean square relative displacement is σ² = d·U₁·d + d·U₂·d − 2⟨(d·u₁)(d·u₂)⟩, where U is an atom's own mean square displacement and the last term is summed over all the phonons with their phases.

### Polymorph S10

The phonons are the learned potential's, from a supercell of 3360 atoms and a mesh of 22×12×2 wave vectors. Distances are those of its static structure, with no thermal expansion.

#### Near contacts

Each row is a set of contacts that symmetry makes equal, in the first shell of its two elements. Two elements are listed if their shortest distance is within 1.25 times the larger of their nearest-neighbour distances. A shell ends at the widest gap in their distances that begins within 1.35 times the shortest. σ² is in Å². The last column is the share of the two atoms' separate motion at 300 K that their moving together removes.

| Pair | Length (Å) | In the primitive cell | σ² at 20 K | σ² at 100 K | σ² at 200 K | σ² at 300 K | σ² at 450 K | σ² at 600 K | Correlation |
| --- | --- | --- | --- | --- | --- | --- | --- | --- | --- |
| Al–Al | 3.720 | 1 | 0.0065 | 0.0091 | 0.0145 | 0.0207 | 0.0302 | 0.0399 | 12% |
| Al–Al | 3.720 | 1 | 0.0065 | 0.0087 | 0.0137 | 0.0194 | 0.0283 | 0.0373 | 11% |
| Al–Al | 3.720 | 1 | 0.0069 | 0.0097 | 0.0157 | 0.0224 | 0.0327 | 0.0432 | 7% |
| Al–Al | 3.720 | 1 | 0.0067 | 0.0095 | 0.0153 | 0.0217 | 0.0318 | 0.0420 | 10% |
| Al–Al | 3.720 | 1 | 0.0067 | 0.0094 | 0.0151 | 0.0215 | 0.0314 | 0.0415 | 8% |
| Al–Al | 3.720 | 1 | 0.0068 | 0.0095 | 0.0153 | 0.0218 | 0.0319 | 0.0421 | 8% |
| Al–Al | 3.720 | 1 | 0.0065 | 0.0087 | 0.0137 | 0.0194 | 0.0283 | 0.0374 | 10% |
| Al–Al | 3.720 | 1 | 0.0071 | 0.0104 | 0.0171 | 0.0245 | 0.0359 | 0.0475 | 4% |
| Al–Al | 3.720 | 1 | 0.0065 | 0.0087 | 0.0138 | 0.0195 | 0.0285 | 0.0376 | 13% |
| Al–Al | 3.720 | 1 | 0.0067 | 0.0095 | 0.0153 | 0.0218 | 0.0318 | 0.0421 | 7% |
| Al–Al | 3.720 | 1 | 0.0069 | 0.0097 | 0.0157 | 0.0224 | 0.0327 | 0.0433 | 7% |
| Al–Al | 3.720 | 1 | 0.0068 | 0.0096 | 0.0155 | 0.0221 | 0.0323 | 0.0427 | 9% |
| Al–Al | 3.765 | 1 | 0.0074 | 0.0109 | 0.0180 | 0.0259 | 0.0380 | 0.0502 | 6% |
| Al–Al | 3.779 | 1 | 0.0074 | 0.0107 | 0.0175 | 0.0251 | 0.0369 | 0.0488 | 6% |
| Sr–Al | 3.501 | 2 | 0.0052 | 0.0075 | 0.0124 | 0.0179 | 0.0263 | 0.0348 | 32% |
| Sr–Al | 4.467 | 1 | 0.0062 | 0.0108 | 0.0190 | 0.0276 | 0.0409 | 0.0543 | 5% |
| Sr–Al | 4.520 | 1 | 0.0065 | 0.0118 | 0.0211 | 0.0308 | 0.0457 | 0.0607 | 6% |
| Sr–Al | 4.558 | 1 | 0.0061 | 0.0103 | 0.0181 | 0.0263 | 0.0390 | 0.0517 | 3% |
| Sr–Al | 4.629 | 1 | 0.0063 | 0.0108 | 0.0190 | 0.0276 | 0.0409 | 0.0543 | 6% |
| Y–Al | 3.073 | 2 | 0.0038 | 0.0045 | 0.0067 | 0.0092 | 0.0133 | 0.0175 | 57% |
| Y–Al | 3.076 | 2 | 0.0038 | 0.0046 | 0.0067 | 0.0093 | 0.0134 | 0.0177 | 57% |
| Y–Al | 3.080 | 2 | 0.0040 | 0.0048 | 0.0072 | 0.0100 | 0.0144 | 0.0190 | 60% |
| Y–Al | 3.081 | 2 | 0.0040 | 0.0048 | 0.0071 | 0.0098 | 0.0142 | 0.0187 | 60% |
| Y–Al | 3.082 | 2 | 0.0039 | 0.0046 | 0.0068 | 0.0094 | 0.0136 | 0.0179 | 57% |
| Y–Al | 3.083 | 2 | 0.0039 | 0.0046 | 0.0068 | 0.0094 | 0.0136 | 0.0179 | 57% |
| Y–Al | 3.083 | 2 | 0.0038 | 0.0046 | 0.0068 | 0.0094 | 0.0135 | 0.0178 | 57% |
| Y–Al | 3.084 | 2 | 0.0039 | 0.0047 | 0.0069 | 0.0097 | 0.0140 | 0.0184 | 57% |
| Y–Al | 3.084 | 2 | 0.0040 | 0.0049 | 0.0073 | 0.0103 | 0.0149 | 0.0196 | 61% |
| Y–Al | 3.090 | 2 | 0.0040 | 0.0049 | 0.0074 | 0.0103 | 0.0150 | 0.0197 | 61% |
| Y–Al | 3.092 | 2 | 0.0041 | 0.0050 | 0.0075 | 0.0104 | 0.0151 | 0.0199 | 62% |
| Y–Al | 3.095 | 2 | 0.0039 | 0.0047 | 0.0070 | 0.0098 | 0.0141 | 0.0186 | 56% |
| Y–Al | 3.095 | 2 | 0.0039 | 0.0047 | 0.0070 | 0.0098 | 0.0141 | 0.0186 | 55% |
| Y–Al | 3.105 | 2 | 0.0040 | 0.0049 | 0.0074 | 0.0103 | 0.0150 | 0.0197 | 58% |
| Y–Al | 3.108 | 2 | 0.0040 | 0.0048 | 0.0073 | 0.0101 | 0.0146 | 0.0193 | 56% |
| Y–Al | 3.108 | 2 | 0.0040 | 0.0050 | 0.0075 | 0.0105 | 0.0152 | 0.0200 | 57% |
| Y–Al | 3.108 | 2 | 0.0041 | 0.0049 | 0.0075 | 0.0104 | 0.0151 | 0.0199 | 58% |
| Y–Al | 3.109 | 2 | 0.0040 | 0.0048 | 0.0072 | 0.0101 | 0.0146 | 0.0192 | 55% |
| Y–Al | 3.112 | 2 | 0.0040 | 0.0049 | 0.0074 | 0.0103 | 0.0149 | 0.0196 | 55% |
| Y–Al | 3.113 | 2 | 0.0041 | 0.0051 | 0.0077 | 0.0107 | 0.0156 | 0.0205 | 58% |
| Y–Al | 3.113 | 2 | 0.0040 | 0.0049 | 0.0074 | 0.0103 | 0.0149 | 0.0197 | 55% |
| Y–Al | 3.116 | 2 | 0.0041 | 0.0050 | 0.0076 | 0.0107 | 0.0155 | 0.0204 | 54% |
| Y–Al | 3.117 | 2 | 0.0041 | 0.0051 | 0.0077 | 0.0108 | 0.0156 | 0.0206 | 59% |
| Y–Al | 3.120 | 2 | 0.0042 | 0.0052 | 0.0079 | 0.0111 | 0.0162 | 0.0213 | 57% |
| Y–Al | 3.121 | 2 | 0.0043 | 0.0052 | 0.0079 | 0.0110 | 0.0160 | 0.0211 | 55% |
| Y–Al | 3.125 | 2 | 0.0041 | 0.0051 | 0.0077 | 0.0108 | 0.0157 | 0.0207 | 54% |
| Y–Al | 3.127 | 2 | 0.0041 | 0.0050 | 0.0077 | 0.0107 | 0.0155 | 0.0205 | 54% |
| Y–Al | 3.129 | 2 | 0.0042 | 0.0052 | 0.0080 | 0.0113 | 0.0164 | 0.0216 | 54% |
| Y–Al | 3.132 | 2 | 0.0042 | 0.0052 | 0.0080 | 0.0112 | 0.0162 | 0.0214 | 55% |
| Y–Al | 3.140 | 2 | 0.0042 | 0.0052 | 0.0079 | 0.0111 | 0.0162 | 0.0213 | 54% |
| Y–Al | 3.143 | 2 | 0.0043 | 0.0052 | 0.0080 | 0.0112 | 0.0163 | 0.0215 | 54% |
| Y–Al | 3.145 | 2 | 0.0043 | 0.0053 | 0.0081 | 0.0114 | 0.0165 | 0.0218 | 53% |
| Y–Al | 3.151 | 2 | 0.0043 | 0.0053 | 0.0081 | 0.0114 | 0.0166 | 0.0218 | 53% |
| Y–Al | 3.154 | 2 | 0.0043 | 0.0054 | 0.0084 | 0.0118 | 0.0172 | 0.0226 | 56% |
| Y–Al | 3.155 | 2 | 0.0043 | 0.0054 | 0.0084 | 0.0119 | 0.0173 | 0.0228 | 54% |
| Y–Al | 3.176 | 2 | 0.0043 | 0.0056 | 0.0088 | 0.0124 | 0.0181 | 0.0239 | 52% |
| Y–Al | 3.184 | 2 | 0.0044 | 0.0056 | 0.0087 | 0.0122 | 0.0178 | 0.0235 | 48% |
| Y–Al | 3.192 | 2 | 0.0044 | 0.0057 | 0.0089 | 0.0126 | 0.0184 | 0.0243 | 50% |
| Y–Al | 3.195 | 2 | 0.0046 | 0.0059 | 0.0093 | 0.0132 | 0.0193 | 0.0255 | 47% |
| Y–Al | 3.205 | 2 | 0.0045 | 0.0058 | 0.0091 | 0.0128 | 0.0187 | 0.0247 | 46% |
| Y–Al | 3.208 | 2 | 0.0045 | 0.0058 | 0.0091 | 0.0129 | 0.0188 | 0.0248 | 46% |
| Y–Al | 3.215 | 2 | 0.0046 | 0.0059 | 0.0093 | 0.0132 | 0.0193 | 0.0254 | 45% |
| Y–Al | 3.217 | 2 | 0.0045 | 0.0059 | 0.0093 | 0.0132 | 0.0193 | 0.0255 | 47% |
| Y–Al | 3.220 | 2 | 0.0045 | 0.0059 | 0.0094 | 0.0133 | 0.0194 | 0.0256 | 47% |
| Y–Al | 3.229 | 2 | 0.0047 | 0.0060 | 0.0095 | 0.0135 | 0.0197 | 0.0260 | 43% |
| Y–Al | 3.247 | 2 | 0.0046 | 0.0061 | 0.0098 | 0.0139 | 0.0203 | 0.0268 | 43% |
| Y–Al | 3.250 | 2 | 0.0046 | 0.0061 | 0.0097 | 0.0138 | 0.0202 | 0.0267 | 43% |
| Sr–Sr | 3.720 | 1 | 0.0038 | 0.0066 | 0.0118 | 0.0174 | 0.0258 | 0.0343 | 69% |
| Sr–Sr | 3.720 | 1 | 0.0037 | 0.0065 | 0.0116 | 0.0171 | 0.0254 | 0.0337 | 69% |
| Sr–Sr | 3.720 | 1 | 0.0037 | 0.0064 | 0.0114 | 0.0168 | 0.0249 | 0.0331 | 64% |
| Sr–Sr | 3.720 | 1 | 0.0038 | 0.0067 | 0.0120 | 0.0176 | 0.0262 | 0.0348 | 67% |
| Sr–Sr | 3.720 | 1 | 0.0036 | 0.0060 | 0.0108 | 0.0158 | 0.0234 | 0.0311 | 54% |
| Sr–Sr | 3.720 | 1 | 0.0036 | 0.0060 | 0.0106 | 0.0155 | 0.0230 | 0.0306 | 41% |
| Sr–Sr | 3.720 | 1 | 0.0037 | 0.0064 | 0.0115 | 0.0169 | 0.0252 | 0.0334 | 71% |
| Sr–Sr | 3.720 | 1 | 0.0036 | 0.0060 | 0.0107 | 0.0157 | 0.0233 | 0.0309 | 54% |
| Sr–Sr | 3.720 | 1 | 0.0036 | 0.0060 | 0.0106 | 0.0155 | 0.0230 | 0.0306 | 53% |
| Sr–Sr | 3.791 | 1 | 0.0045 | 0.0095 | 0.0176 | 0.0261 | 0.0389 | 0.0517 | 75% |
| Sr–Sr | 3.805 | 1 | 0.0041 | 0.0074 | 0.0134 | 0.0197 | 0.0294 | 0.0390 | 66% |
| Sr–Sr | 3.816 | 1 | 0.0044 | 0.0092 | 0.0171 | 0.0253 | 0.0377 | 0.0502 | 72% |
| Sr–Sr | 3.824 | 1 | 0.0041 | 0.0076 | 0.0138 | 0.0203 | 0.0303 | 0.0402 | 64% |
| Sr–Sr | 3.856 | 1 | 0.0045 | 0.0088 | 0.0163 | 0.0241 | 0.0359 | 0.0478 | 81% |
| Sr–Sr | 3.869 | 1 | 0.0044 | 0.0087 | 0.0161 | 0.0237 | 0.0353 | 0.0470 | 83% |
| Sr–Sr | 4.028 | 2 | 0.0047 | 0.0100 | 0.0186 | 0.0275 | 0.0410 | 0.0546 | 40% |
| Sr–Sr | 4.043 | 2 | 0.0046 | 0.0094 | 0.0175 | 0.0259 | 0.0387 | 0.0514 | 38% |
| Sr–Sr | 4.049 | 2 | 0.0047 | 0.0100 | 0.0187 | 0.0277 | 0.0413 | 0.0550 | 40% |
| Sr–Sr | 4.051 | 2 | 0.0047 | 0.0095 | 0.0177 | 0.0262 | 0.0390 | 0.0518 | 38% |
| Sr–Sr | 4.084 | 2 | 0.0050 | 0.0112 | 0.0211 | 0.0312 | 0.0466 | 0.0620 | 37% |
| Sr–Sr | 4.095 | 2 | 0.0050 | 0.0110 | 0.0206 | 0.0305 | 0.0456 | 0.0606 | 38% |
| Sr–Sr | 4.327 | 2 | 0.0048 | 0.0104 | 0.0194 | 0.0288 | 0.0429 | 0.0571 | 15% |
| Sr–Sr | 4.382 | 2 | 0.0066 | 0.0184 | 0.0355 | 0.0528 | 0.0790 | 0.1052 | 15% |
| Sr–Sr | 4.402 | 2 | 0.0067 | 0.0190 | 0.0367 | 0.0547 | 0.0818 | 0.1089 | 16% |
| Sr–Sr | 4.490 | 2 | 0.0091 | 0.0301 | 0.0588 | 0.0879 | 0.1315 | 0.1753 | 11% |
| Sr–Y | 3.480 | 1 | 0.0032 | 0.0049 | 0.0086 | 0.0125 | 0.0184 | 0.0245 | 48% |
| Sr–Y | 3.621 | 1 | 0.0034 | 0.0055 | 0.0098 | 0.0143 | 0.0212 | 0.0282 | 37% |
| Sr–Y | 3.677 | 2 | 0.0035 | 0.0060 | 0.0108 | 0.0158 | 0.0234 | 0.0311 | 43% |
| Sr–Y | 3.681 | 2 | 0.0036 | 0.0062 | 0.0111 | 0.0163 | 0.0242 | 0.0322 | 44% |
| Sr–Y | 3.696 | 2 | 0.0037 | 0.0069 | 0.0125 | 0.0184 | 0.0273 | 0.0363 | 44% |
| Sr–Y | 3.756 | 2 | 0.0034 | 0.0055 | 0.0098 | 0.0143 | 0.0212 | 0.0282 | 37% |
| Sr–Y | 3.767 | 1 | 0.0042 | 0.0084 | 0.0156 | 0.0230 | 0.0342 | 0.0455 | 57% |
| Sr–Y | 3.811 | 2 | 0.0036 | 0.0059 | 0.0105 | 0.0154 | 0.0229 | 0.0304 | 35% |
| Sr–Y | 3.875 | 2 | 0.0043 | 0.0084 | 0.0155 | 0.0228 | 0.0340 | 0.0452 | 41% |
| Sr–Y | 3.885 | 2 | 0.0043 | 0.0090 | 0.0166 | 0.0245 | 0.0365 | 0.0486 | 34% |
| Sr–Y | 3.920 | 1 | 0.0043 | 0.0087 | 0.0161 | 0.0237 | 0.0353 | 0.0470 | 36% |
| Sr–Y | 3.929 | 2 | 0.0041 | 0.0077 | 0.0142 | 0.0209 | 0.0311 | 0.0413 | 31% |
| Sr–Y | 3.931 | 1 | 0.0044 | 0.0090 | 0.0166 | 0.0245 | 0.0366 | 0.0486 | 33% |
| Sr–Y | 3.937 | 1 | 0.0048 | 0.0112 | 0.0211 | 0.0313 | 0.0467 | 0.0622 | 36% |
| Sr–Y | 3.941 | 2 | 0.0042 | 0.0084 | 0.0155 | 0.0228 | 0.0340 | 0.0452 | 31% |
| Sr–Y | 3.948 | 2 | 0.0038 | 0.0066 | 0.0119 | 0.0175 | 0.0260 | 0.0345 | 25% |
| Sr–Y | 3.958 | 2 | 0.0042 | 0.0080 | 0.0146 | 0.0215 | 0.0320 | 0.0426 | 29% |
| Sr–Y | 3.975 | 1 | 0.0039 | 0.0070 | 0.0126 | 0.0185 | 0.0276 | 0.0366 | 25% |
| Sr–Y | 4.120 | 2 | 0.0065 | 0.0179 | 0.0345 | 0.0514 | 0.0768 | 0.1023 | 14% |
| Sr–Y | 4.299 | 2 | 0.0072 | 0.0219 | 0.0424 | 0.0633 | 0.0947 | 0.1261 | 9% |
| Sr–Y | 4.323 | 2 | 0.0057 | 0.0143 | 0.0272 | 0.0404 | 0.0604 | 0.0804 | 12% |
| Sr–Y | 4.335 | 2 | 0.0057 | 0.0141 | 0.0268 | 0.0398 | 0.0594 | 0.0791 | 11% |
| Y–Y | 3.327 | 2 | 0.0027 | 0.0038 | 0.0063 | 0.0091 | 0.0134 | 0.0177 | 55% |
| Y–Y | 3.332 | 2 | 0.0027 | 0.0038 | 0.0064 | 0.0093 | 0.0136 | 0.0181 | 55% |
| Y–Y | 3.340 | 2 | 0.0027 | 0.0038 | 0.0064 | 0.0092 | 0.0136 | 0.0180 | 54% |
| Y–Y | 3.343 | 2 | 0.0027 | 0.0038 | 0.0063 | 0.0091 | 0.0133 | 0.0177 | 54% |
| Y–Y | 3.346 | 2 | 0.0028 | 0.0039 | 0.0065 | 0.0093 | 0.0137 | 0.0182 | 56% |
| Y–Y | 3.352 | 2 | 0.0028 | 0.0039 | 0.0065 | 0.0094 | 0.0139 | 0.0184 | 54% |
| Y–Y | 3.363 | 2 | 0.0028 | 0.0040 | 0.0068 | 0.0098 | 0.0145 | 0.0192 | 55% |
| Y–Y | 3.376 | 2 | 0.0028 | 0.0040 | 0.0068 | 0.0098 | 0.0144 | 0.0191 | 53% |
| Y–Y | 3.393 | 1 | 0.0029 | 0.0042 | 0.0072 | 0.0105 | 0.0155 | 0.0205 | 44% |
| Y–Y | 3.404 | 1 | 0.0029 | 0.0043 | 0.0074 | 0.0107 | 0.0158 | 0.0210 | 43% |
| Y–Y | 3.425 | 2 | 0.0031 | 0.0048 | 0.0084 | 0.0122 | 0.0180 | 0.0239 | 57% |
| Y–Y | 3.430 | 1 | 0.0030 | 0.0044 | 0.0076 | 0.0110 | 0.0163 | 0.0216 | 45% |
| Y–Y | 3.432 | 2 | 0.0030 | 0.0044 | 0.0074 | 0.0108 | 0.0159 | 0.0211 | 49% |
| Y–Y | 3.435 | 1 | 0.0030 | 0.0045 | 0.0078 | 0.0114 | 0.0168 | 0.0223 | 43% |
| Y–Y | 3.438 | 1 | 0.0030 | 0.0046 | 0.0079 | 0.0114 | 0.0169 | 0.0224 | 46% |
| Y–Y | 3.439 | 2 | 0.0030 | 0.0044 | 0.0075 | 0.0108 | 0.0160 | 0.0212 | 51% |
| Y–Y | 3.444 | 2 | 0.0030 | 0.0043 | 0.0074 | 0.0108 | 0.0159 | 0.0211 | 48% |
| Y–Y | 3.444 | 2 | 0.0030 | 0.0044 | 0.0075 | 0.0108 | 0.0160 | 0.0212 | 48% |
| Y–Y | 3.448 | 2 | 0.0031 | 0.0046 | 0.0080 | 0.0116 | 0.0172 | 0.0228 | 51% |
| Y–Y | 3.448 | 1 | 0.0030 | 0.0045 | 0.0078 | 0.0113 | 0.0167 | 0.0221 | 42% |
| Y–Y | 3.452 | 1 | 0.0031 | 0.0046 | 0.0079 | 0.0115 | 0.0171 | 0.0226 | 46% |
| Y–Y | 3.469 | 1 | 0.0033 | 0.0054 | 0.0095 | 0.0139 | 0.0206 | 0.0273 | 36% |
| Y–Y | 3.473 | 1 | 0.0033 | 0.0053 | 0.0093 | 0.0136 | 0.0201 | 0.0267 | 37% |
| Y–Y | 3.476 | 2 | 0.0031 | 0.0047 | 0.0080 | 0.0117 | 0.0173 | 0.0229 | 46% |
| Y–Y | 3.477 | 2 | 0.0031 | 0.0047 | 0.0081 | 0.0118 | 0.0175 | 0.0232 | 46% |
| Y–Y | 3.485 | 1 | 0.0031 | 0.0048 | 0.0083 | 0.0121 | 0.0179 | 0.0238 | 43% |
| Y–Y | 3.489 | 1 | 0.0032 | 0.0050 | 0.0088 | 0.0128 | 0.0190 | 0.0252 | 41% |
| Y–Y | 3.491 | 1 | 0.0032 | 0.0050 | 0.0088 | 0.0129 | 0.0190 | 0.0253 | 40% |
| Y–Y | 3.494 | 2 | 0.0031 | 0.0047 | 0.0082 | 0.0119 | 0.0176 | 0.0234 | 44% |
| Y–Y | 3.519 | 1 | 0.0033 | 0.0052 | 0.0092 | 0.0135 | 0.0200 | 0.0265 | 41% |
| Y–Y | 3.520 | 1 | 0.0033 | 0.0054 | 0.0095 | 0.0139 | 0.0205 | 0.0273 | 40% |
| Y–Y | 3.523 | 1 | 0.0033 | 0.0054 | 0.0096 | 0.0141 | 0.0208 | 0.0277 | 38% |
| Y–Y | 3.525 | 2 | 0.0032 | 0.0050 | 0.0088 | 0.0128 | 0.0190 | 0.0252 | 43% |
| Y–Y | 3.529 | 2 | 0.0031 | 0.0048 | 0.0083 | 0.0120 | 0.0178 | 0.0236 | 38% |
| Y–Y | 3.532 | 2 | 0.0031 | 0.0048 | 0.0083 | 0.0121 | 0.0178 | 0.0237 | 38% |
| Y–Y | 3.535 | 1 | 0.0033 | 0.0053 | 0.0093 | 0.0135 | 0.0200 | 0.0266 | 38% |
| Y–Y | 3.545 | 1 | 0.0032 | 0.0050 | 0.0087 | 0.0127 | 0.0187 | 0.0249 | 38% |
| Y–Y | 3.575 | 1 | 0.0034 | 0.0057 | 0.0101 | 0.0148 | 0.0219 | 0.0291 | 36% |
| Y–Y | 3.577 | 1 | 0.0032 | 0.0051 | 0.0089 | 0.0130 | 0.0193 | 0.0256 | 36% |
| Y–Y | 3.578 | 1 | 0.0032 | 0.0050 | 0.0088 | 0.0128 | 0.0190 | 0.0252 | 36% |
| Y–Y | 3.578 | 2 | 0.0033 | 0.0051 | 0.0088 | 0.0129 | 0.0191 | 0.0253 | 44% |
| Y–Y | 3.579 | 1 | 0.0033 | 0.0052 | 0.0091 | 0.0133 | 0.0197 | 0.0261 | 35% |
| Y–Y | 3.581 | 2 | 0.0033 | 0.0051 | 0.0089 | 0.0130 | 0.0192 | 0.0255 | 45% |
| Y–Y | 3.591 | 2 | 0.0033 | 0.0051 | 0.0089 | 0.0130 | 0.0192 | 0.0255 | 43% |
| Y–Y | 3.592 | 2 | 0.0033 | 0.0051 | 0.0089 | 0.0129 | 0.0192 | 0.0254 | 42% |
| Y–Y | 3.603 | 1 | 0.0033 | 0.0054 | 0.0095 | 0.0138 | 0.0205 | 0.0272 | 35% |
| Y–Y | 3.607 | 2 | 0.0033 | 0.0051 | 0.0090 | 0.0131 | 0.0195 | 0.0258 | 41% |
| Y–Y | 3.609 | 2 | 0.0033 | 0.0051 | 0.0090 | 0.0132 | 0.0195 | 0.0259 | 42% |
| Y–Y | 3.610 | 1 | 0.0033 | 0.0053 | 0.0092 | 0.0135 | 0.0200 | 0.0265 | 32% |
| Y–Y | 3.612 | 1 | 0.0033 | 0.0053 | 0.0094 | 0.0137 | 0.0203 | 0.0269 | 31% |
| Y–Y | 3.612 | 1 | 0.0037 | 0.0063 | 0.0112 | 0.0165 | 0.0245 | 0.0325 | 38% |
| Y–Y | 3.618 | 1 | 0.0036 | 0.0061 | 0.0108 | 0.0159 | 0.0236 | 0.0313 | 34% |
| Y–Y | 3.618 | 1 | 0.0037 | 0.0063 | 0.0113 | 0.0166 | 0.0246 | 0.0327 | 34% |
| Y–Y | 3.619 | 2 | 0.0033 | 0.0052 | 0.0092 | 0.0135 | 0.0199 | 0.0265 | 38% |
| Y–Y | 3.620 | 1 | 0.0033 | 0.0054 | 0.0095 | 0.0138 | 0.0205 | 0.0272 | 32% |
| Y–Y | 3.628 | 1 | 0.0034 | 0.0054 | 0.0096 | 0.0141 | 0.0208 | 0.0277 | 34% |
| Y–Y | 3.628 | 1 | 0.0036 | 0.0061 | 0.0109 | 0.0160 | 0.0237 | 0.0315 | 29% |
| Y–Y | 3.631 | 2 | 0.0033 | 0.0052 | 0.0091 | 0.0132 | 0.0196 | 0.0260 | 38% |
| Y–Y | 3.632 | 1 | 0.0034 | 0.0057 | 0.0101 | 0.0148 | 0.0220 | 0.0292 | 31% |
| Y–Y | 3.632 | 2 | 0.0034 | 0.0055 | 0.0097 | 0.0142 | 0.0211 | 0.0280 | 36% |
| Y–Y | 3.634 | 2 | 0.0033 | 0.0052 | 0.0091 | 0.0133 | 0.0198 | 0.0262 | 38% |
| Y–Y | 3.637 | 2 | 0.0034 | 0.0056 | 0.0099 | 0.0144 | 0.0214 | 0.0284 | 37% |
| Y–Y | 3.637 | 1 | 0.0035 | 0.0059 | 0.0105 | 0.0155 | 0.0229 | 0.0305 | 31% |
| Y–Y | 3.644 | 2 | 0.0034 | 0.0055 | 0.0098 | 0.0143 | 0.0212 | 0.0282 | 37% |
| Y–Y | 3.652 | 1 | 0.0037 | 0.0063 | 0.0113 | 0.0166 | 0.0246 | 0.0327 | 28% |
| Y–Y | 3.654 | 2 | 0.0035 | 0.0057 | 0.0102 | 0.0149 | 0.0221 | 0.0293 | 28% |
| Y–Y | 3.656 | 2 | 0.0035 | 0.0057 | 0.0102 | 0.0149 | 0.0220 | 0.0293 | 29% |
| Y–Y | 3.657 | 2 | 0.0038 | 0.0066 | 0.0119 | 0.0175 | 0.0259 | 0.0345 | 35% |
| Y–Y | 3.666 | 2 | 0.0033 | 0.0052 | 0.0091 | 0.0132 | 0.0196 | 0.0260 | 31% |
| Y–Y | 3.670 | 1 | 0.0034 | 0.0056 | 0.0099 | 0.0144 | 0.0214 | 0.0284 | 28% |
| Y–Y | 3.677 | 2 | 0.0033 | 0.0052 | 0.0091 | 0.0133 | 0.0197 | 0.0261 | 32% |
| Y–Y | 3.682 | 2 | 0.0034 | 0.0053 | 0.0094 | 0.0137 | 0.0203 | 0.0269 | 30% |
| Y–Y | 3.690 | 2 | 0.0034 | 0.0053 | 0.0094 | 0.0137 | 0.0203 | 0.0270 | 30% |
| Y–Y | 3.694 | 2 | 0.0034 | 0.0055 | 0.0097 | 0.0142 | 0.0210 | 0.0279 | 31% |
| Y–Y | 3.694 | 1 | 0.0035 | 0.0059 | 0.0106 | 0.0155 | 0.0230 | 0.0306 | 24% |
| Y–Y | 3.697 | 2 | 0.0035 | 0.0058 | 0.0103 | 0.0150 | 0.0223 | 0.0296 | 30% |
| Y–Y | 3.701 | 1 | 0.0035 | 0.0059 | 0.0106 | 0.0155 | 0.0230 | 0.0306 | 24% |
| Y–Y | 3.701 | 1 | 0.0036 | 0.0061 | 0.0109 | 0.0160 | 0.0237 | 0.0315 | 24% |
| Y–Y | 3.706 | 2 | 0.0034 | 0.0055 | 0.0097 | 0.0142 | 0.0210 | 0.0279 | 28% |
| Y–Y | 3.712 | 1 | 0.0036 | 0.0061 | 0.0109 | 0.0160 | 0.0237 | 0.0315 | 24% |
| Y–Y | 3.714 | 2 | 0.0034 | 0.0054 | 0.0096 | 0.0140 | 0.0208 | 0.0276 | 28% |
| Y–Y | 3.717 | 2 | 0.0034 | 0.0055 | 0.0097 | 0.0142 | 0.0211 | 0.0280 | 27% |
| Y–Y | 3.720 | 1 | 0.0040 | 0.0071 | 0.0129 | 0.0189 | 0.0282 | 0.0374 | 34% |
| Y–Y | 3.720 | 1 | 0.0036 | 0.0064 | 0.0116 | 0.0171 | 0.0254 | 0.0337 | 14% |
| Y–Y | 3.720 | 1 | 0.0036 | 0.0064 | 0.0116 | 0.0171 | 0.0253 | 0.0337 | 14% |
| Y–Y | 3.720 | 1 | 0.0035 | 0.0057 | 0.0101 | 0.0147 | 0.0218 | 0.0290 | 33% |
| Y–Y | 3.720 | 1 | 0.0035 | 0.0060 | 0.0107 | 0.0157 | 0.0234 | 0.0310 | 19% |
| Y–Y | 3.720 | 1 | 0.0038 | 0.0068 | 0.0124 | 0.0182 | 0.0270 | 0.0359 | 20% |
| Y–Y | 3.720 | 1 | 0.0036 | 0.0064 | 0.0115 | 0.0168 | 0.0250 | 0.0332 | 24% |
| Y–Y | 3.720 | 1 | 0.0039 | 0.0069 | 0.0125 | 0.0183 | 0.0273 | 0.0362 | 24% |
| Y–Y | 3.720 | 1 | 0.0036 | 0.0060 | 0.0107 | 0.0157 | 0.0233 | 0.0310 | 35% |
| Y–Y | 3.720 | 1 | 0.0037 | 0.0065 | 0.0117 | 0.0172 | 0.0256 | 0.0340 | 30% |
| Y–Y | 3.720 | 1 | 0.0036 | 0.0062 | 0.0112 | 0.0164 | 0.0244 | 0.0324 | 25% |
| Y–Y | 3.720 | 1 | 0.0035 | 0.0057 | 0.0101 | 0.0147 | 0.0218 | 0.0290 | 34% |
| Y–Y | 3.720 | 1 | 0.0036 | 0.0064 | 0.0115 | 0.0169 | 0.0251 | 0.0334 | 16% |
| Y–Y | 3.720 | 1 | 0.0037 | 0.0062 | 0.0112 | 0.0164 | 0.0244 | 0.0324 | 26% |
| Y–Y | 3.720 | 1 | 0.0036 | 0.0062 | 0.0112 | 0.0164 | 0.0243 | 0.0323 | 22% |
| Y–Y | 3.720 | 1 | 0.0036 | 0.0063 | 0.0112 | 0.0165 | 0.0245 | 0.0325 | 18% |
| Y–Y | 3.720 | 1 | 0.0034 | 0.0055 | 0.0098 | 0.0143 | 0.0212 | 0.0281 | 32% |
| Y–Y | 3.720 | 1 | 0.0036 | 0.0065 | 0.0116 | 0.0171 | 0.0254 | 0.0337 | 14% |
| Y–Y | 3.720 | 1 | 0.0036 | 0.0066 | 0.0119 | 0.0174 | 0.0259 | 0.0344 | 14% |
| Y–Y | 3.720 | 1 | 0.0035 | 0.0058 | 0.0102 | 0.0150 | 0.0222 | 0.0295 | 31% |
| Y–Y | 3.720 | 1 | 0.0036 | 0.0064 | 0.0116 | 0.0170 | 0.0253 | 0.0336 | 15% |
| Y–Y | 3.720 | 1 | 0.0036 | 0.0060 | 0.0106 | 0.0156 | 0.0231 | 0.0307 | 29% |
| Y–Y | 3.720 | 1 | 0.0037 | 0.0063 | 0.0114 | 0.0167 | 0.0248 | 0.0330 | 21% |
| Y–Y | 3.720 | 1 | 0.0035 | 0.0060 | 0.0106 | 0.0156 | 0.0231 | 0.0307 | 24% |
| Y–Y | 3.720 | 1 | 0.0036 | 0.0062 | 0.0111 | 0.0163 | 0.0242 | 0.0322 | 25% |
| Y–Y | 3.720 | 1 | 0.0036 | 0.0062 | 0.0112 | 0.0164 | 0.0244 | 0.0324 | 24% |
| Y–Y | 3.720 | 1 | 0.0037 | 0.0062 | 0.0112 | 0.0164 | 0.0243 | 0.0323 | 25% |
| Y–Y | 3.720 | 1 | 0.0036 | 0.0062 | 0.0111 | 0.0163 | 0.0242 | 0.0322 | 21% |
| Y–Y | 3.720 | 1 | 0.0036 | 0.0062 | 0.0111 | 0.0163 | 0.0242 | 0.0321 | 18% |
| Y–Y | 3.720 | 1 | 0.0034 | 0.0054 | 0.0095 | 0.0139 | 0.0206 | 0.0274 | 31% |
| Y–Y | 3.720 | 1 | 0.0035 | 0.0060 | 0.0108 | 0.0158 | 0.0234 | 0.0311 | 19% |
| Y–Y | 3.720 | 1 | 0.0038 | 0.0068 | 0.0123 | 0.0180 | 0.0268 | 0.0356 | 21% |
| Y–Y | 3.720 | 1 | 0.0035 | 0.0059 | 0.0105 | 0.0154 | 0.0229 | 0.0304 | 26% |
| Y–Y | 3.720 | 1 | 0.0039 | 0.0069 | 0.0124 | 0.0182 | 0.0271 | 0.0360 | 24% |
| Y–Y | 3.720 | 1 | 0.0037 | 0.0062 | 0.0111 | 0.0163 | 0.0242 | 0.0322 | 37% |
| Y–Y | 3.720 | 1 | 0.0036 | 0.0060 | 0.0107 | 0.0156 | 0.0232 | 0.0308 | 34% |
| Y–Y | 3.720 | 1 | 0.0035 | 0.0060 | 0.0108 | 0.0158 | 0.0234 | 0.0311 | 23% |
| Y–Y | 3.720 | 1 | 0.0037 | 0.0062 | 0.0111 | 0.0163 | 0.0243 | 0.0322 | 24% |
| Y–Y | 3.720 | 1 | 0.0036 | 0.0062 | 0.0112 | 0.0164 | 0.0244 | 0.0324 | 22% |
| Y–Y | 3.728 | 2 | 0.0034 | 0.0055 | 0.0097 | 0.0142 | 0.0210 | 0.0279 | 27% |
| Y–Y | 3.730 | 2 | 0.0034 | 0.0055 | 0.0098 | 0.0143 | 0.0212 | 0.0282 | 26% |
| Y–Y | 3.730 | 1 | 0.0038 | 0.0069 | 0.0125 | 0.0183 | 0.0272 | 0.0362 | 25% |
| Y–Y | 3.732 | 1 | 0.0036 | 0.0061 | 0.0110 | 0.0161 | 0.0238 | 0.0317 | 26% |
| Y–Y | 3.746 | 1 | 0.0038 | 0.0069 | 0.0126 | 0.0185 | 0.0274 | 0.0365 | 24% |
| Y–Y | 3.747 | 1 | 0.0036 | 0.0062 | 0.0111 | 0.0163 | 0.0241 | 0.0321 | 24% |
| Y–Y | 3.748 | 1 | 0.0039 | 0.0073 | 0.0132 | 0.0195 | 0.0289 | 0.0385 | 20% |
| Y–Y | 3.784 | 1 | 0.0039 | 0.0071 | 0.0129 | 0.0190 | 0.0282 | 0.0375 | 17% |
| Y–Y | 3.790 | 2 | 0.0038 | 0.0066 | 0.0120 | 0.0176 | 0.0262 | 0.0348 | 29% |
| Y–Y | 3.964 | 1 | 0.0047 | 0.0100 | 0.0188 | 0.0278 | 0.0415 | 0.0552 | 17% |
| Y–Y | 4.334 | 1 | 0.0048 | 0.0105 | 0.0198 | 0.0293 | 0.0437 | 0.0581 | −7% |
| Y–Y | 4.343 | 1 | 0.0049 | 0.0107 | 0.0201 | 0.0298 | 0.0444 | 0.0591 | −5% |
| Y–Y | 4.388 | 1 | 0.0045 | 0.0096 | 0.0179 | 0.0265 | 0.0396 | 0.0526 | −5% |
| Y–Y | 4.390 | 1 | 0.0046 | 0.0096 | 0.0180 | 0.0266 | 0.0396 | 0.0527 | −6% |

Where a shell is narrow, a measurement sees its thermal σ² and the static variance of its lengths added together. By kind, and split at any gap of over 0.2 Å, these are:

| Pair | Contacts in the primitive cell | Mean length (Å) | Static variance (Å²) | Thermal σ² at 20 K (Å²) | At 300 K | Range of lengths (Å) | Range of σ² at 300 K |
| --- | --- | --- | --- | --- | --- | --- | --- |
| Al–Al | 14 | 3.727 | 0.0003 | 0.0068 | 0.0220 | 3.720 to 3.779 | 0.0194 to 0.0259 |
| Sr–Al from 3.50 Å | 2 | 3.501 | 0.0000 | 0.0052 | 0.0179 | 3.501 to 3.501 | 0.0179 to 0.0179 |
| Sr–Al from 4.47 Å | 4 | 4.543 | 0.0035 | 0.0063 | 0.0281 | 4.467 to 4.629 | 0.0263 to 0.0308 |
| Y–Al | 94 | 3.136 | 0.0025 | 0.0042 | 0.0111 | 3.073 to 3.250 | 0.0092 to 0.0139 |
| Sr–Sr from 3.72 Å | 27 | 3.894 | 0.0235 | 0.0043 | 0.0232 | 3.720 to 4.095 | 0.0155 to 0.0312 |
| Sr–Sr from 4.33 Å | 8 | 4.400 | 0.0034 | 0.0068 | 0.0560 | 4.327 to 4.490 | 0.0288 to 0.0879 |
| Sr–Y | 37 | 3.922 | 0.0478 | 0.0044 | 0.0259 | 3.480 to 4.335 | 0.0125 to 0.0633 |
| Y–Y from 3.33 Å | 178 | 3.603 | 0.0167 | 0.0033 | 0.0140 | 3.327 to 3.964 | 0.0091 to 0.0278 |
| Y–Y from 4.33 Å | 4 | 4.364 | 0.0006 | 0.0047 | 0.0281 | 4.334 to 4.390 | 0.0265 to 0.0298 |

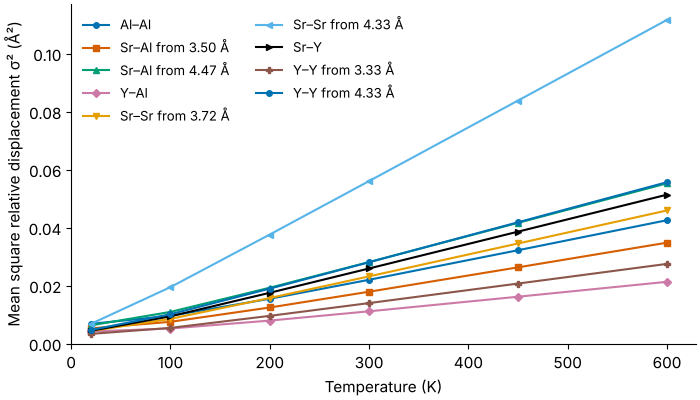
The mean σ² of each kind of near contact in S10. A stiff bond has a small value that rises slowly.

#### Pair distribution

Every pair within 13.5 Å adds a Gaussian of variance σ² at its distance. With ρᵢⱼ(r) the pairs of two elements per Å and per atom, each counted from both of its atoms, ρ the atoms per Å³ and w an element's weight, G(r) = Σ wᵢ·wⱼ·ρᵢⱼ(r)/(⟨w⟩²·r) − 4πr·ρ. Here ρ = 1/31.308. For X-rays w is taken as the atomic number, and for neutrons it is the natural element's scattering length in pymatgen's table. At 300 K, in 1/Å²:

| r (Å) | X-rays | neutrons |
| --- | --- | --- |
| 1.20 | −0.48 | −0.48 |
| 1.30 | −0.52 | −0.52 |
| 1.40 | −0.56 | −0.56 |
| 1.50 | −0.60 | −0.60 |
| 1.60 | −0.64 | −0.64 |
| 1.70 | −0.68 | −0.68 |
| 1.80 | −0.72 | −0.72 |
| 1.90 | −0.76 | −0.76 |
| 2.00 | −0.80 | −0.80 |
| 2.10 | −0.84 | −0.84 |
| 2.20 | −0.88 | −0.88 |
| 2.30 | −0.92 | −0.92 |
| 2.40 | −0.96 | −0.96 |
| 2.50 | −1.00 | −1.00 |
| 2.60 | −1.04 | −1.04 |
| 2.70 | −1.08 | −1.08 |
| 2.80 | −1.11 | −1.10 |
| 2.90 | −0.97 | −0.91 |
| 3.00 | −0.35 | −0.10 |
| 3.10 | 0.34 | 0.79 |
| 3.20 | 0.37 | 0.73 |
| 3.30 | 0.73 | 0.84 |
| 3.40 | 1.70 | 1.65 |
| 3.50 | 2.83 | 2.71 |
| 3.60 | 4.02 | 3.84 |
| 3.70 | 4.14 | 3.93 |
| 3.80 | 2.59 | 2.41 |
| 3.90 | 0.80 | 0.68 |
| 4.00 | −0.16 | −0.23 |
| 4.10 | −0.57 | −0.59 |
| 4.20 | −0.81 | −0.80 |
| 4.30 | −1.00 | −0.99 |
| 4.40 | −1.20 | −1.19 |
| 4.50 | −1.41 | −1.41 |
| 4.60 | −1.59 | −1.60 |
| 4.70 | −1.66 | −1.67 |
| 4.80 | −1.50 | −1.52 |
| 4.90 | −1.00 | −1.03 |
| 5.00 | −0.20 | −0.26 |
| 5.10 | 0.52 | 0.44 |
| 5.20 | 0.63 | 0.55 |
| 5.30 | 0.07 | 0.03 |
| 5.40 | −0.55 | −0.52 |
| 5.50 | −0.81 | −0.69 |
| 5.60 | −0.91 | −0.72 |
| 5.70 | −1.07 | −0.90 |
| 5.80 | −1.24 | −1.11 |
| 5.90 | −1.22 | −1.08 |
| 6.00 | −0.77 | −0.57 |
| 6.10 | 0.26 | 0.50 |
| 6.20 | 1.64 | 1.80 |
| 6.30 | 2.97 | 2.98 |
| 6.40 | 3.93 | 3.81 |
| 6.50 | 4.06 | 3.89 |
| 6.60 | 3.04 | 2.92 |
| 6.70 | 1.39 | 1.36 |
| 6.80 | 0.01 | 0.02 |
| 6.90 | −0.79 | −0.81 |
| 7.00 | −1.24 | −1.29 |
| 7.10 | −1.54 | −1.60 |
| 7.20 | −1.62 | −1.68 |
| 7.30 | −1.39 | −1.45 |
| 7.40 | −1.15 | −1.22 |
| 7.50 | −1.32 | −1.37 |
| 7.60 | −1.77 | −1.80 |
| 7.70 | −2.09 | −2.09 |
| 7.80 | −2.11 | −2.07 |
| 7.90 | −1.84 | −1.79 |
| 8.00 | −1.16 | −1.12 |

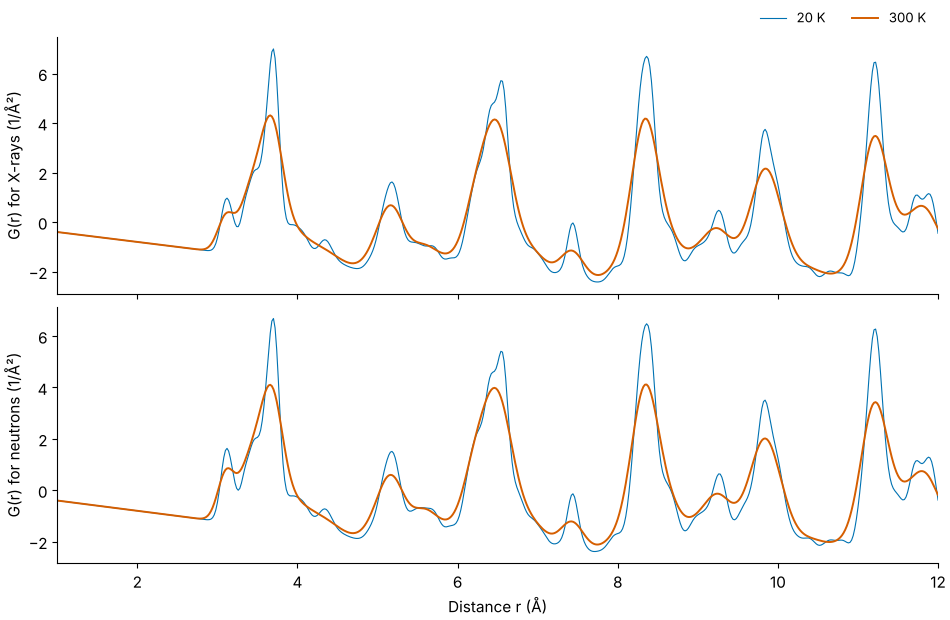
The reduced pair distribution function of S10 at 20 and 300 K, weighted for X-rays and for neutrons. The peaks' widths come from harmonic vibration alone, with no instrument's blur.

#### Kinetic energies and isotopes

An atom's kinetic energy K is half of its share of every mode's energy, and its mean force constant is its mass times its mean square angular frequency. K exceeds the classical 3kT/2 by an amount that, when hot, goes as the force constant over the mass, so among one element's sites the stiffest draws the heavy isotopes most. Modes too soft to count elsewhere are given their classical energy here. For a nominal isotope one unit heavier than the element's mean mass m, whether or not it has one, ln β = (K/kT − 3/2)/(m + 1), to first order in the mass. For the first site below at 300 K that is (42.285/25.852 − 1.5)/(26.98 + 1) = 4.85×10⁻³. Between two phases at equilibrium the difference of their 1000 ln β is the vibrational part of the fractionation, per thousand. In the heaviest elements the nucleus's size matters more.

| Element | Atoms | Nearest neighbour (Å) | K at 20 K (meV) | K at 300 K | K at 600 K | Force constant (N/m) | 1000 ln β at 300 K | At 600 K |
| --- | --- | --- | --- | --- | --- | --- | --- | --- |
| Al | 1 | 3.092 | 19.761 | 42.285 | 79.337 | 77 | 4.85 | 1.23 |
| Al | 1 | 3.073 | 19.269 | 42.129 | 79.257 | 73 | 4.63 | 1.18 |
| Al | 1 | 3.095 | 19.276 | 42.115 | 79.249 | 73 | 4.61 | 1.17 |
| Al | 1 | 3.090 | 19.770 | 42.293 | 79.341 | 77 | 4.86 | 1.23 |
| Al | 1 | 3.113 | 19.470 | 42.185 | 79.285 | 74 | 4.71 | 1.20 |
| Al | 1 | 3.105 | 19.245 | 42.102 | 79.242 | 72 | 4.59 | 1.17 |
| Al | 1 | 3.082 | 19.377 | 42.161 | 79.273 | 74 | 4.68 | 1.19 |
| Al | 1 | 3.080 | 18.903 | 42.000 | 79.190 | 70 | 4.45 | 1.13 |
| Al | 1 | 3.083 | 19.598 | 42.226 | 79.307 | 75 | 4.77 | 1.21 |
| Al | 1 | 3.108 | 19.298 | 42.121 | 79.252 | 73 | 4.62 | 1.17 |
| Al | 1 | 3.095 | 19.323 | 42.128 | 79.256 | 73 | 4.63 | 1.18 |
| Al | 1 | 3.084 | 19.722 | 42.266 | 79.327 | 76 | 4.82 | 1.22 |
| Sr | 1 | 3.720 | 7.466 | 39.310 | 77.823 | 37 | 0.23 | 0.06 |
| Sr | 1 | 3.720 | 7.383 | 39.305 | 77.820 | 37 | 0.23 | 0.06 |
| Sr | 1 | 3.720 | 8.048 | 39.387 | 77.862 | 43 | 0.27 | 0.07 |
| Sr | 1 | 3.720 | 7.534 | 39.318 | 77.827 | 38 | 0.24 | 0.06 |
| Sr | 1 | 3.696 | 8.190 | 39.408 | 77.872 | 44 | 0.27 | 0.07 |
| Sr | 1 | 3.480 | 9.114 | 39.545 | 77.941 | 54 | 0.33 | 0.08 |
| Sr | 1 | 3.720 | 7.469 | 39.315 | 77.825 | 37 | 0.23 | 0.06 |
| Sr | 1 | 3.681 | 8.194 | 39.408 | 77.872 | 44 | 0.27 | 0.07 |
| Sr | 1 | 3.677 | 8.236 | 39.413 | 77.875 | 44 | 0.28 | 0.07 |
| Y | 1 | 3.425 | 8.611 | 39.466 | 77.901 | 49 | 0.30 | 0.07 |
| Y | 1 | 3.076 | 11.322 | 40.016 | 78.180 | 88 | 0.53 | 0.13 |
| Y | 1 | 3.073 | 11.339 | 40.023 | 78.183 | 89 | 0.54 | 0.13 |
| Y | 1 | 3.145 | 10.289 | 39.783 | 78.062 | 71 | 0.43 | 0.11 |
| Y | 1 | 3.095 | 11.183 | 39.975 | 78.159 | 85 | 0.52 | 0.13 |
| Y | 1 | 3.108 | 10.448 | 39.841 | 78.091 | 76 | 0.46 | 0.12 |
| Y | 1 | 3.108 | 10.777 | 39.884 | 78.113 | 79 | 0.48 | 0.12 |
| Y | 1 | 3.125 | 10.295 | 39.799 | 78.070 | 73 | 0.44 | 0.11 |
| Y | 1 | 3.092 | 9.863 | 39.697 | 78.018 | 65 | 0.40 | 0.10 |
| Y | 1 | 3.090 | 9.883 | 39.709 | 78.024 | 66 | 0.40 | 0.10 |
| Y | 1 | 3.132 | 10.623 | 39.844 | 78.092 | 76 | 0.46 | 0.12 |
| Y | 1 | 3.184 | 10.246 | 39.764 | 78.052 | 70 | 0.42 | 0.11 |
| Y | 1 | 3.083 | 11.429 | 40.040 | 78.192 | 90 | 0.54 | 0.14 |
| Y | 1 | 3.220 | 10.263 | 39.757 | 78.048 | 69 | 0.42 | 0.11 |
| Y | 1 | 3.105 | 10.401 | 39.815 | 78.078 | 74 | 0.45 | 0.11 |
| Y | 1 | 3.113 | 11.130 | 39.965 | 78.153 | 84 | 0.51 | 0.13 |
| Y | 1 | 3.151 | 10.311 | 39.785 | 78.062 | 72 | 0.43 | 0.11 |
| Y | 1 | 3.082 | 11.266 | 40.002 | 78.172 | 87 | 0.53 | 0.13 |
| Y | 1 | 3.083 | 11.203 | 39.990 | 78.166 | 86 | 0.52 | 0.13 |
| Y | 1 | 3.121 | 10.307 | 39.794 | 78.067 | 72 | 0.44 | 0.11 |
| Y | 1 | 3.081 | 10.917 | 39.931 | 78.137 | 82 | 0.50 | 0.12 |
| Y | 1 | 3.120 | 9.746 | 39.668 | 78.004 | 63 | 0.38 | 0.10 |
| Y | 1 | 3.080 | 10.180 | 39.779 | 78.060 | 71 | 0.43 | 0.11 |
| Y | 1 | 3.129 | 10.485 | 39.817 | 78.079 | 74 | 0.45 | 0.11 |
| Y | 1 | 3.154 | 10.387 | 39.792 | 78.066 | 72 | 0.44 | 0.11 |
| Y | 1 | 3.117 | 10.385 | 39.808 | 78.074 | 73 | 0.44 | 0.11 |
| Y | 1 | 3.217 | 10.256 | 39.756 | 78.048 | 69 | 0.42 | 0.11 |
| Y | 1 | 3.108 | 10.411 | 39.814 | 78.077 | 74 | 0.45 | 0.11 |
| Y | 1 | 3.112 | 11.113 | 39.960 | 78.151 | 84 | 0.51 | 0.13 |
| Y | 1 | 3.140 | 10.416 | 39.822 | 78.081 | 74 | 0.45 | 0.11 |
| Y | 1 | 3.095 | 11.139 | 39.960 | 78.151 | 84 | 0.51 | 0.13 |
| Y | 1 | 3.109 | 10.464 | 39.840 | 78.091 | 76 | 0.46 | 0.12 |
| Y | 1 | 3.116 | 10.608 | 39.839 | 78.090 | 75 | 0.46 | 0.11 |
| Y | 1 | 3.127 | 10.351 | 39.810 | 78.075 | 73 | 0.44 | 0.11 |
| Y | 1 | 3.195 | 9.604 | 39.631 | 77.984 | 60 | 0.37 | 0.09 |
| Y | 1 | 3.084 | 9.745 | 39.683 | 78.011 | 64 | 0.39 | 0.10 |
| Y | 1 | 3.084 | 10.829 | 39.903 | 78.122 | 80 | 0.48 | 0.12 |
| Y | 1 | 3.155 | 10.340 | 39.785 | 78.062 | 71 | 0.43 | 0.11 |
| Y | 1 | 3.113 | 10.391 | 39.811 | 78.076 | 73 | 0.44 | 0.11 |

### Limits

The motion is harmonic, so the peaks are symmetric. These values have no error bar of their own. With the force constants interpolated between the supercell's own wave vectors, S10 has imaginary modes down to 0.60i THz, which are left out of any sum that meets them. At q = (0, 1/2, 0) in the conventional cell's reciprocal axes, interpolation gives 0.60i THz, and a supercell that holds that wave vector gives 0.60i THz. So the structure may distort when cold, and values that hang on the lowest modes are unsure. A shell ends at the widest gap in its distances that begins within 1.35 times the shortest. For loose contacts a small change of structure can move that end far, so their counts and means can't be compared between polymorphs. The Al–Al contacts stop at 3.779 Å, and the next is at 5.064 Å.

## Molecular dynamics of Sr3Y13Al4, polymorph S10

Classical molecular dynamics in a learned interatomic potential, by velocity Verlet with stochastic rescaling of the velocities and of the cell, which sample the constant-temperature, constant-pressure ensemble. It asks whether the structure survives heat, where it melts, and how its atoms move. The nuclei are classical, which overstates the heat capacity and the expansion of light or stiffly bound atoms near room temperature, and understates their motion. The potential has no explicit electrons. The runs last tens of picoseconds in small boxes, so surviving them shows that nothing happens quickly, and says nothing of slow decomposition.

### The box

Relaxed again in the learned potential, the cell has 60 atoms, with a = 3.720, b = 6.567 and c = 80.205 Å, α = 89.5°, β = 88.7° and γ = 73.5°. Its volume is 31.310 Å³ per atom, 2.0% less than in r²SCAN+rVV10. This is the smallest cell with its shortest edges, and all directions below refer to it.

| Atom | Element | x | y | z |
| --- | --- | --- | --- | --- |
| 1 | Al | 0.5838 | 0.5341 | 0.6438 |
| 2 | Al | 0.2703 | 0.8224 | 0.9672 |
| 3 | Al | 0.4782 | 0.4640 | 0.9094 |
| 4 | Al | 0.4266 | 0.6127 | 0.8638 |
| 5 | Al | 0.0466 | 0.8872 | 0.3621 |
| 6 | Al | 0.1305 | 0.5214 | 0.5633 |
| 7 | Al | 0.3364 | 0.1672 | 0.5054 |
| 8 | Al | 0.5450 | 0.8064 | 0.4483 |
| 9 | Al | 0.0624 | 0.1801 | 0.0260 |
| 10 | Al | 0.5938 | 0.8706 | 0.2817 |
| 11 | Al | 0.7996 | 0.5141 | 0.2252 |
| 12 | Al | 0.7481 | 0.6615 | 0.1794 |
| 13 | Sr | 0.8766 | 0.8101 | 0.7703 |
| 14 | Sr | 0.4263 | 0.7702 | 0.7194 |
| 15 | Sr | 0.6034 | 0.3298 | 0.7947 |
| 16 | Sr | 0.1515 | 0.2902 | 0.7450 |
| 17 | Sr | 0.6993 | 0.2507 | 0.6956 |
| 18 | Sr | 0.1580 | 0.6132 | 0.4147 |
| 19 | Sr | 0.9039 | 0.4219 | 0.1037 |
| 20 | Sr | 0.1749 | 0.9026 | 0.0795 |
| 21 | Sr | 0.6327 | 0.9421 | 0.1282 |
| 22 | Y | 0.3258 | 0.8624 | 0.8160 |
| 23 | Y | 0.9399 | 0.4702 | 0.9803 |
| 24 | Y | 0.6004 | 0.1750 | 0.9544 |
| 25 | Y | 0.8749 | 0.6425 | 0.9377 |
| 26 | Y | 0.1560 | 0.0973 | 0.9205 |
| 27 | Y | 0.8204 | 0.7964 | 0.8925 |
| 28 | Y | 0.7535 | 0.9719 | 0.8508 |
| 29 | Y | 0.0900 | 0.2700 | 0.8799 |
| 30 | Y | 0.9828 | 0.7085 | 0.6713 |
| 31 | Y | 0.0293 | 0.4347 | 0.8364 |
| 32 | Y | 0.2610 | 0.1672 | 0.6563 |
| 33 | Y | 0.6655 | 0.0025 | 0.9969 |
| 34 | Y | 0.3875 | 0.5414 | 0.0143 |
| 35 | Y | 0.5186 | 0.7163 | 0.5922 |
| 36 | Y | 0.7900 | 0.1862 | 0.5797 |
| 37 | Y | 0.4507 | 0.8920 | 0.5522 |
| 38 | Y | 0.7321 | 0.3467 | 0.5347 |
| 39 | Y | 0.0075 | 0.8123 | 0.5182 |
| 40 | Y | 0.6679 | 0.5177 | 0.4918 |
| 41 | Y | 0.9415 | 0.9860 | 0.4761 |
| 42 | Y | 0.2264 | 0.4344 | 0.4576 |
| 43 | Y | 0.4429 | 0.0674 | 0.3899 |
| 44 | Y | 0.8938 | 0.1261 | 0.4307 |
| 45 | Y | 0.7237 | 0.5207 | 0.3747 |
| 46 | Y | 0.1929 | 0.3442 | 0.6157 |
| 47 | Y | 0.9190 | 0.8793 | 0.6283 |
| 48 | Y | 0.9824 | 0.0656 | 0.3106 |
| 49 | Y | 0.2537 | 0.5347 | 0.2981 |
| 50 | Y | 0.9146 | 0.2401 | 0.2704 |
| 51 | Y | 0.1957 | 0.6946 | 0.2533 |
| 52 | Y | 0.4768 | 0.1487 | 0.2365 |
| 53 | Y | 0.1415 | 0.8468 | 0.2083 |
| 54 | Y | 0.0714 | 0.0269 | 0.1672 |
| 55 | Y | 0.4110 | 0.3198 | 0.1957 |
| 56 | Y | 0.4569 | 0.3623 | 0.0550 |
| 57 | Y | 0.3502 | 0.4840 | 0.1521 |
| 58 | Y | 0.7284 | 0.8339 | 0.0402 |
| 59 | Y | 0.6559 | 0.6956 | 0.3341 |
| 60 | Y | 0.3821 | 0.2314 | 0.3466 |

It was repeated 4×2×1 times, which gives 480 atoms and a box 12.6 Å wide at its narrowest. The time step was 3 fs, set by the lightest atom.

### Heating until it flows

Three independent runs began at 100 K and were heated at 20 K/ps at zero pressure, with the cell free to change size and shape. The first run's table has every element. Each row is a mean over 2 ps. An element's order is the projection of its 20 strongest Bragg amplitudes on those of the crystal at rest, Re Σ F(hkl) F₀(hkl)* / Σ |F₀(hkl)|². Vibration lowers it gently, and melting takes it to 0. Its move is the mean squared shift, in Å², of its atoms' mean positions since two rows before. The order counts as lost from where its mean over the atoms stays under 0.25, which sliding layers or turning groups can bring about too. The box flows from where every element's move stays over 1.5 Å².

| T (K) | Enthalpy (meV/atom) | V (Å³/atom) | Al order | Sr order | Y order | Mean order | Al move | Sr move | Y move |
| --- | --- | --- | --- | --- | --- | --- | --- | --- | --- |
| 120 | 0.0 | 31.463 | 0.98 | 0.87 | 0.96 | 0.95 | 0.00 | 0.00 | 0.00 |
| 160 | 10.8 | 31.475 | 0.96 | 0.83 | 0.92 | 0.91 | 0.02 | 0.03 | 0.02 |
| 199 | 21.4 | 31.568 | 0.93 | 0.81 | 0.89 | 0.88 | 0.04 | 0.05 | 0.04 |
| 239 | 31.8 | 31.614 | 0.94 | 0.82 | 0.90 | 0.90 | 0.01 | 0.02 | 0.01 |
| 279 | 40.5 | 31.717 | 0.96 | 0.84 | 0.95 | 0.94 | 0.05 | 0.05 | 0.05 |
| 319 | 53.6 | 31.736 | 0.94 | 0.81 | 0.89 | 0.89 | 0.01 | 0.01 | 0.01 |
| 358 | 63.4 | 31.794 | 0.95 | 0.83 | 0.93 | 0.92 | 0.00 | 0.01 | 0.00 |
| 398 | 74.7 | 31.731 | 0.83 | 0.75 | 0.77 | 0.78 | 0.14 | 0.15 | 0.15 |
| 438 | 82.8 | 31.787 | 0.76 | 0.68 | 0.70 | 0.71 | 0.14 | 0.22 | 0.14 |
| 478 | 97.0 | 31.932 | 0.82 | 0.73 | 0.76 | 0.77 | 0.00 | 0.02 | 0.00 |
| 518 | 105.1 | 31.930 | 0.91 | 0.81 | 0.89 | 0.88 | 0.16 | 0.21 | 0.16 |
| 557 | 118.4 | 32.037 | 0.89 | 0.78 | 0.85 | 0.85 | 0.16 | 0.17 | 0.18 |
| 597 | 123.1 | 32.091 | 0.91 | 0.77 | 0.87 | 0.86 | 0.01 | 0.02 | 0.01 |
| 637 | 134.8 | 32.073 | 0.88 | 0.76 | 0.84 | 0.84 | 0.11 | 0.13 | 0.12 |
| 677 | 149.5 | 32.151 | 0.89 | 0.78 | 0.85 | 0.85 | 0.02 | 0.03 | 0.02 |
| 716 | 160.4 | 32.152 | 0.89 | 0.80 | 0.87 | 0.87 | 0.07 | 0.08 | 0.07 |
| 756 | 174.7 | 32.344 | 0.87 | 0.72 | 0.81 | 0.81 | 0.06 | 0.05 | 0.06 |
| 796 | 183.1 | 32.265 | 0.87 | 0.74 | 0.83 | 0.83 | 0.04 | 0.07 | 0.04 |
| 836 | 190.7 | 32.432 | 0.88 | 0.76 | 0.86 | 0.85 | 0.06 | 0.11 | 0.06 |
| 876 | 211.4 | 32.598 | 0.85 | 0.67 | 0.77 | 0.77 | 0.04 | 0.29 | 0.05 |
| 915 | 223.9 | 32.939 | 0.78 | 0.56 | 0.71 | 0.70 | 0.25 | 0.61 | 0.26 |
| 955 | 229.4 | 32.767 | 0.83 | 0.61 | 0.74 | 0.74 | 0.04 | 0.14 | 0.04 |
| 995 | 242.6 | 32.956 | 0.75 | 0.54 | 0.67 | 0.66 | 0.12 | 0.23 | 0.12 |
| 1035 | 251.2 | 32.898 | 0.78 | 0.56 | 0.69 | 0.69 | 0.04 | 0.12 | 0.04 |
| 1074 | 266.4 | 33.174 | 0.68 | 0.45 | 0.50 | 0.53 | 0.50 | 1.42 | 0.50 |
| 1114 | 287.6 | 33.413 | 0.77 | 0.34 | 0.64 | 0.62 | 0.07 | 2.86 | 0.07 |
| 1154 | 287.2 | 33.392 | 0.68 | 0.26 | 0.51 | 0.50 | 0.50 | 3.95 | 0.50 |
| 1194 | 305.4 | 33.629 | 0.42 | 0.18 | 0.32 | 0.32 | 0.98 | 3.89 | 0.98 |
| 1234 | 317.0 | 33.660 | 0.42 | 0.14 | 0.32 | 0.31 | 2.02 | 7.67 | 2.01 |
| 1273 | 326.3 | 33.866 | 0.40 | 0.14 | 0.25 | 0.26 | 1.01 | 7.25 | 1.03 |
| 1313 | 343.5 | 34.071 | 0.40 | 0.13 | 0.29 | 0.29 | 1.37 | 4.51 | 1.36 |
| 1353 | 357.7 | 34.023 | 0.37 | 0.11 | 0.20 | 0.22 | 0.34 | 3.00 | 0.35 |
| 1393 | 363.3 | 34.040 | 0.39 | 0.12 | 0.22 | 0.24 | 0.31 | 5.39 | 0.31 |
| 1433 | 375.5 | 34.153 | 0.41 | 0.15 | 0.31 | 0.31 | 1.17 | 8.86 | 1.19 |
| 1472 | 383.5 | 34.179 | 0.42 | 0.15 | 0.30 | 0.30 | 3.13 | 9.65 | 3.00 |
| 1512 | 419.2 | 34.412 | 0.34 | 0.18 | 0.22 | 0.24 | 3.09 | 8.04 | 3.04 |
| 1552 | 444.1 | 34.485 | 0.35 | 0.16 | 0.26 | 0.27 | 0.84 | 8.50 | 0.83 |
| 1592 | 441.5 | 34.729 | 0.24 | 0.12 | 0.13 | 0.15 | 1.33 | 6.68 | 1.23 |
| 1631 | 457.9 | 34.535 | 0.17 | 0.08 | 0.14 | 0.14 | 1.62 | 10.08 | 1.55 |
| 1671 | 473.9 | 34.501 | 0.12 | 0.04 | 0.12 | 0.11 | 0.95 | 8.60 | 1.04 |
| 1711 | 498.0 | 35.266 | 0.11 | 0.09 | 0.07 | 0.08 | 2.26 | 8.90 | 1.73 |
| 1751 | 536.3 | 35.721 | 0.24 | 0.11 | 0.14 | 0.16 | 4.46 | 12.51 | 3.31 |
| 1791 | 553.9 | 35.409 | 0.20 | 0.10 | 0.14 | 0.14 | 3.98 | 18.45 | 3.48 |
| 1830 | 586.0 | 35.552 | 0.12 | 0.10 | 0.11 | 0.11 | 4.42 | 14.33 | 3.52 |
| 1870 | 614.0 | 35.311 | 0.07 | 0.07 | 0.07 | 0.07 | 6.07 | 13.72 | 5.66 |

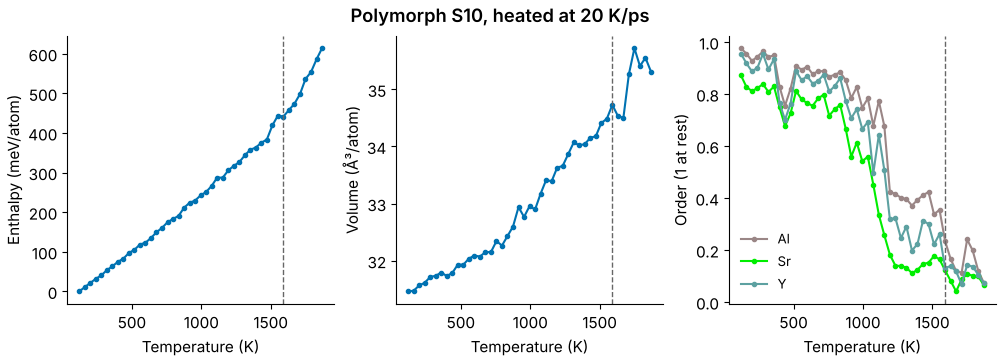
The enthalpy (from the first point), volume and each element's order as polymorph S10 is heated at 20 K/ps in the learned potential. The dashed line, at 1592 K, is where the order's mean over the atoms falls under 0.25 for good.

Heated at 20 K/ps, the crystal lost its order at about 1592 K, and all its atoms flowed from about 1711 K. A perfect crystal with no surface superheats at this rate, so it would melt below where it flowed.

Another run, with the order's mean over the atoms, and the least move among the elements:

| T (K) | Enthalpy (meV/atom) | V (Å³/atom) | Mean order | Move |
| --- | --- | --- | --- | --- |
| 120 | 0.0 | 31.493 | 0.94 | 0.00 |
| 160 | 10.3 | 31.473 | 0.95 | 0.02 |
| 199 | 20.6 | 31.559 | 0.88 | 0.02 |
| 239 | 29.6 | 31.564 | 0.88 | 0.07 |
| 279 | 40.8 | 31.624 | 0.90 | 0.05 |
| 319 | 55.0 | 31.684 | 0.91 | 0.04 |
| 358 | 63.2 | 31.693 | 0.92 | 0.02 |
| 398 | 74.7 | 31.855 | 0.84 | 0.03 |
| 438 | 83.8 | 31.821 | 0.86 | 0.05 |
| 478 | 96.5 | 31.879 | 0.88 | 0.08 |
| 518 | 107.7 | 31.772 | 0.88 | 0.02 |
| 557 | 119.6 | 32.006 | 0.87 | 0.03 |
| 597 | 123.5 | 32.169 | 0.83 | 0.01 |
| 637 | 141.0 | 32.148 | 0.86 | 0.03 |
| 677 | 147.9 | 32.287 | 0.85 | 0.04 |
| 716 | 162.1 | 32.295 | 0.78 | 0.12 |
| 756 | 167.6 | 32.376 | 0.84 | 0.01 |
| 796 | 190.2 | 32.621 | 0.69 | 0.22 |
| 836 | 202.3 | 32.558 | 0.73 | 0.12 |
| 876 | 207.9 | 32.513 | 0.73 | 0.02 |
| 915 | 212.6 | 32.481 | 0.77 | 0.05 |
| 955 | 230.3 | 32.523 | 0.77 | 0.15 |
| 995 | 239.5 | 32.541 | 0.63 | 0.25 |
| 1035 | 254.0 | 32.592 | 0.69 | 0.07 |
| 1074 | 267.6 | 32.690 | 0.68 | 0.25 |
| 1114 | 267.7 | 32.706 | 0.57 | 0.68 |
| 1154 | 291.0 | 32.920 | 0.50 | 0.17 |
| 1194 | 296.2 | 33.014 | 0.52 | 0.11 |
| 1234 | 315.6 | 33.451 | 0.46 | 0.54 |
| 1273 | 324.7 | 33.528 | 0.45 | 0.19 |
| 1313 | 341.7 | 33.865 | 0.42 | 0.47 |
| 1353 | 356.7 | 33.957 | 0.19 | 1.34 |
| 1393 | 363.9 | 34.045 | 0.23 | 1.57 |
| 1433 | 379.2 | 34.065 | 0.13 | 0.91 |
| 1472 | 392.9 | 34.348 | 0.15 | 0.24 |
| 1512 | 393.2 | 34.233 | 0.16 | 0.26 |
| 1552 | 427.5 | 34.332 | 0.09 | 1.07 |
| 1592 | 442.2 | 34.619 | 0.07 | 0.26 |
| 1631 | 435.7 | 34.683 | 0.09 | 2.87 |
| 1671 | 468.7 | 34.785 | 0.01 | 4.45 |
| 1711 | 506.7 | 35.146 | 0.02 | 3.04 |
| 1751 | 539.5 | 35.398 | 0.04 | 2.64 |
| 1791 | 549.5 | 35.293 | 0.05 | 3.59 |

Another run, with the order's mean over the atoms, and the least move among the elements:

| T (K) | Enthalpy (meV/atom) | V (Å³/atom) | Mean order | Move |
| --- | --- | --- | --- | --- |
| 120 | 0.0 | 31.472 | 0.95 | 0.00 |
| 160 | 10.3 | 31.474 | 0.94 | 0.00 |
| 199 | 20.4 | 31.549 | 0.91 | 0.01 |
| 239 | 30.6 | 31.569 | 0.93 | 0.01 |
| 279 | 42.1 | 31.737 | 0.88 | 0.01 |
| 319 | 52.8 | 31.690 | 0.92 | 0.04 |
| 358 | 63.7 | 31.755 | 0.89 | 0.01 |
| 398 | 72.0 | 31.708 | 0.93 | 0.01 |
| 438 | 84.6 | 31.843 | 0.89 | 0.03 |
| 478 | 94.4 | 31.938 | 0.90 | 0.01 |
| 518 | 106.1 | 32.017 | 0.90 | 0.03 |
| 557 | 115.7 | 32.021 | 0.84 | 0.02 |
| 597 | 130.5 | 31.969 | 0.90 | 0.01 |
| 637 | 131.1 | 32.189 | 0.80 | 0.02 |
| 677 | 149.7 | 32.291 | 0.79 | 0.10 |
| 716 | 163.4 | 32.254 | 0.84 | 0.03 |
| 756 | 166.6 | 32.199 | 0.80 | 0.25 |
| 796 | 180.0 | 32.445 | 0.74 | 0.11 |
| 836 | 192.6 | 32.311 | 0.79 | 0.13 |
| 876 | 206.6 | 32.583 | 0.77 | 0.22 |
| 915 | 217.5 | 32.468 | 0.76 | 0.04 |
| 955 | 233.6 | 32.461 | 0.60 | 0.11 |
| 995 | 248.5 | 32.731 | 0.45 | 0.30 |
| 1035 | 256.8 | 32.886 | 0.42 | 0.08 |
| 1074 | 265.1 | 32.855 | 0.30 | 0.12 |
| 1114 | 280.1 | 32.913 | 0.25 | 0.28 |
| 1154 | 286.1 | 33.164 | 0.18 | 0.23 |
| 1194 | 297.2 | 33.338 | 0.19 | 0.34 |
| 1234 | 314.1 | 33.378 | 0.32 | 0.76 |
| 1273 | 331.5 | 33.679 | 0.25 | 0.29 |
| 1313 | 325.8 | 33.775 | 0.20 | 0.47 |
| 1353 | 348.4 | 33.668 | 0.23 | 1.46 |
| 1393 | 370.5 | 33.838 | 0.24 | 0.48 |
| 1433 | 388.8 | 34.021 | 0.19 | 0.21 |
| 1472 | 401.0 | 34.269 | 0.19 | 0.69 |
| 1512 | 411.2 | 34.500 | 0.17 | 0.88 |
| 1552 | 429.7 | 34.611 | 0.33 | 0.82 |
| 1592 | 442.3 | 34.451 | 0.37 | 1.01 |
| 1631 | 457.9 | 34.663 | 0.22 | 0.89 |
| 1671 | 463.9 | 34.951 | 0.25 | 1.41 |
| 1711 | 468.4 | 34.888 | 0.13 | 1.11 |
| 1751 | 516.9 | 35.384 | 0.15 | 1.45 |
| 1791 | 543.9 | 35.027 | 0.09 | 2.69 |
| 1830 | 582.7 | 35.385 | 0.09 | 6.01 |
| 1870 | 615.8 | 35.854 | 0.07 | 7.67 |
| 1910 | 622.0 | 35.974 | 0.02 | 9.24 |
| 1950 | 647.6 | 36.175 | -0.01 | 9.81 |

Read in the same way, the runs give:

| Run | Order lost (K) | Flows (K) |
| --- | --- | --- |
| 1 | 1592 | 1711 |
| 2 | 1353 | 1631 |
| 3 | 1711 | 1791 |

Over 3 independent heating runs the order was lost at 1552 ± 105 K. That error is the runs' scatter, and leaves out the potential's own. It is the standard error of the mean, or half the step between rows if that is larger.

### The crystal beside its own melt

A second copy of the box was melted, and cooled to 1110 K. That melt and the crystal were each followed there for 8 ps at zero pressure. The enthalpy is from the crystal at rest. Errors are from five blocks, and are doubled, since blocks so short are correlated.

|  | Enthalpy (meV/atom) | V (Å³/atom) |
| --- | --- | --- |
| Crystal | 303.2 ± 6.1 | 33.363 ± 0.122 |
| Melt | 395.3 ± 7.5 | 34.199 ± 0.072 |

So the heat of melting at that temperature is 395.3 − 303.2 = 92 ± 10 meV per atom, and the volume changes by 34.199/33.363 − 1 = 3%. A melt that is thick at that temperature may not have had time to settle, which those errors leave out.

A surface takes away the barrier to melting, so such a melt was stacked on a slab of the crystal 169.0 Å thick, cut across the c axis where that leaves the least dipole. That gave 1440 atoms, 256.6 Å long, with two interfaces of 190 Å². Copies settled for 4 ps at each temperature and then ran for 40 ps at zero pressure. Melting takes up heat and freezing gives it out, so the enthalpy shows which side grows. The table has it in meV per atom, from the mean of each run's first three values.

| Time (ps) | 560 K | 670 K | 780 K | 890 K | 1000 K | 1110 K | 1230 K | 1340 K | 1450 K |
| --- | --- | --- | --- | --- | --- | --- | --- | --- | --- |
| 1 | 1.8 | 0.0 | -1.4 | 1.5 | 1.7 | -0.7 | 3.6 | -4.1 | 0.2 |
| 3 | -1.5 | -0.5 | 2.0 | -2.1 | -1.7 | 0.2 | -4.8 | 0.9 | 0.5 |
| 5 | -0.3 | 0.4 | -0.6 | 0.6 | 0.1 | 0.5 | 1.2 | 3.2 | -0.8 |
| 7 | -0.9 | -0.4 | -2.8 | -3.5 | -1.3 | -1.1 | 1.5 | 3.3 | 1.8 |
| 9 | -2.3 | -0.2 | -3.1 | -3.2 | -2.2 | -2.0 | 7.0 | 5.3 | -0.6 |
| 11 | -1.6 | 1.1 | -0.7 | -2.1 | -0.1 | -1.9 | 6.7 | -0.2 | 6.3 |
| 13 | -1.5 | -0.5 | 0.1 | 0.7 | 4.2 | 0.0 | 2.5 | -4.3 | 5.5 |
| 15 | -2.4 | -3.0 | -3.1 | -3.9 | -0.4 | 1.0 | 1.1 | -2.7 | 6.9 |
| 17 | 0.0 | -1.8 | -0.3 | -5.1 | 3.2 | 3.6 | 2.8 | -3.3 | 5.5 |
| 19 | -2.2 | -1.2 | -4.2 | -1.3 | 1.4 | 3.4 | 7.5 | 1.8 | 3.4 |
| 21 | -3.4 | 0.1 | -2.7 | -3.1 | 2.3 | 1.1 | 1.2 | -5.7 | -3.5 |
| 23 | -3.0 | 2.2 | -4.3 | -2.8 | 0.7 | 2.7 | 4.1 | 3.0 | 2.0 |
| 25 | -2.6 | 2.0 | -1.9 | -4.3 | -2.4 | 2.3 | 3.8 | -2.1 | 6.7 |
| 27 | -1.7 | -0.1 | -4.5 | -5.9 | -1.2 | -2.6 | 7.0 | -4.3 | 4.9 |
| 29 | -2.9 | -0.2 | -8.6 | -6.4 | -3.0 | 1.9 | 2.5 | -1.7 | 3.2 |
| 31 | -2.1 | 0.0 | -7.3 | -6.8 | -1.8 | 0.8 | -0.3 | -0.8 | 8.8 |
| 33 | -3.2 | -3.2 | -6.8 | -7.8 | -3.3 | 0.6 | 5.4 | -2.1 | 12.5 |
| 35 | -3.8 | -2.3 | -4.6 | -1.9 | -4.3 | 1.4 | 3.7 | -7.7 | 8.7 |
| 37 | -2.0 | -3.1 | -4.6 | -6.2 | -0.4 | -4.7 | 0.8 | -4.5 | 11.3 |
| 39 | -2.8 | -2.4 | -4.4 | -7.1 | -5.7 | -1.2 | 8.3 | 0.6 | 7.3 |

The mean of the last three values, over the heat of melting of 92 meV per atom, is the run's rise, which is about the share of the box that melted between those times. It misses what melted sooner, so it can be small in a hot run whose slab has gone. Its error is from the scatter between successive values, taken 1.6 times since they are correlated. The table also gives the share of each element's atoms in the slab that ended within 1.5 Å of where they began, and the share of the melt's atoms within 0.7 Å of the crystal's lattice, carried on beyond its faces, at the start and at the end. A run melts if its rise is over 6% and over twice its error. If instead no element kept 30% of its places, its slab counts as gone, by melting while it settled, provided that a colder run melted. Otherwise it has only left its places, as sliding would do too. It grows if half the melt ends on the lattice, or if the enthalpy fell by 6% and the share on the lattice rose by 10 points, since a cold melt also gives out heat by relaxing.

| T (K) | Rise (%) | Al kept (%) | Sr kept (%) | Y kept (%) | Melt on the lattice (%) | Verdict |
| --- | --- | --- | --- | --- | --- | --- |
| 560 | -3 ± 1 | 17 | 35 | 17 | 2 to 2 | steady |
| 670 | -3 ± 1 | 89 | 36 | 86 | 1 to 1 | steady |
| 780 | -5 ± 2 | 0 | 6 | 0 | 2 to 2 | left its places |
| 890 | -5 ± 3 | 0 | 11 | 0 | 2 to 2 | left its places |
| 1000 | -4 ± 3 | 0 | 1 | 0 | 2 to 2 | left its places |
| 1110 | -2 ± 3 | 0 | 3 | 1 | 2 to 1 | left its places |
| 1230 | 5 ± 4 | 0 | 0 | 0 | 2 to 2 | left its places |
| 1340 | -4 ± 4 | 0 | 1 | 0 | 3 to 1 | left its places |
| 1450 | 10 ± 4 | 0 | 0 | 0 | 2 to 3 | melts |

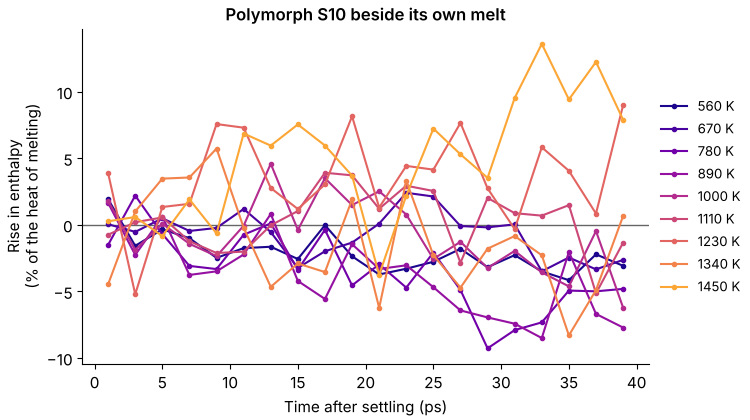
The enthalpy of a box of polymorph S10 and its melt against time, at 9 temperatures, from each run's start and as a share of the heat of melting. A rising line is melting, and a falling one is growth or a relaxing melt. A level line is a slab that neither melts nor grows, or one that has already gone.

Beside its own melt it melted from 1450 K, and at 1340 K did not clearly melt in 40 ps. It was never seen to grow, so the melting point may be well below 1450 K, and below runs in which the slab stood. A complex crystal grows far more slowly than it melts, and a slab this thin can melt a little below the bulk. This is melting to a liquid of the same composition, and a real sample may first split into other compounds, which takes longer than any of these runs.

### Runs at fixed temperatures

Independent runs began from the crystal at rest. Each settled for 10 ps and was measured for 20 ps at zero pressure, and then ran for 20 ps in its mean cell with a weak thermostat, so that the vibrations are undisturbed. The temperatures were chosen from the runs above. The enthalpy is measured from the crystal at rest, and errors are from five blocks.

| T set (K) | T found (K) | Enthalpy (meV/atom) | V (Å³/atom) | a (Å) | b (Å) | c (Å) | α (°) | β (°) | γ (°) |
| --- | --- | --- | --- | --- | --- | --- | --- | --- | --- |
| 300 | 301 | 78.4 ± 0.8 | 31.697 ± 0.016 | 3.735 ± 0.003 | 6.581 ± 0.003 | 80.743 ± 0.121 | 89.74 ± 0.05 | 88.89 ± 0.12 | 73.42 ± 0.05 |
| 400 | 392 | 102.8 ± 1.0 | 31.812 ± 0.015 | 3.750 ± 0.003 | 6.575 ± 0.002 | 80.822 ± 0.080 | 89.88 ± 0.11 | 89.02 ± 0.16 | 73.36 ± 0.06 |
| 500 | 500 | 132.1 ± 1.0 | 31.946 ± 0.032 | 3.750 ± 0.003 | 6.577 ± 0.006 | 81.111 ± 0.080 | 89.46 ± 0.09 | 88.19 ± 0.12 | 73.44 ± 0.06 |
| 625 | 631 | 167.8 ± 0.9 | 32.076 ± 0.038 | 3.756 ± 0.004 | 6.575 ± 0.004 | 81.336 ± 0.077 | 90.02 ± 0.12 | 89.21 ± 0.16 | 73.42 ± 0.06 |
| 725 | 730 | 197.2 ± 1.7 | 32.636 ± 0.056 | 3.728 ± 0.004 | 6.590 ± 0.006 | 83.100 ± 0.222 | 88.78 ± 0.24 | 90.22 ± 0.33 | 73.65 ± 0.03 |

A run that is still changing shows a drift. These are successive tenths of each measured stretch, as the enthalpy in meV per atom and V in Å³ per atom.

| Tenth | 300 K | 400 K | 500 K | 625 K | 725 K |
| --- | --- | --- | --- | --- | --- |
| 1 | 77.2, 31.724 | 103.1, 31.836 | 130.9, 31.900 | 170.6, 32.339 | 196.2, 32.384 |
| 2 | 74.8, 31.688 | 102.5, 31.763 | 129.5, 31.912 | 170.3, 32.034 | 196.7, 32.545 |
| 3 | 78.2, 31.776 | 104.0, 31.770 | 134.0, 31.947 | 168.5, 32.094 | 196.3, 32.590 |
| 4 | 78.0, 31.699 | 106.2, 31.871 | 137.6, 31.963 | 166.2, 31.963 | 190.4, 32.521 |
| 5 | 79.8, 31.676 | 98.3, 31.693 | 134.2, 31.915 | 162.8, 32.009 | 195.9, 32.817 |
| 6 | 81.4, 31.633 | 100.8, 31.846 | 128.4, 31.784 | 168.2, 31.971 | 192.1, 32.620 |
| 7 | 77.6, 31.655 | 100.8, 31.831 | 129.7, 31.983 | 166.6, 31.993 | 198.5, 32.548 |
| 8 | 78.4, 31.672 | 103.0, 31.790 | 133.3, 32.089 | 166.1, 32.073 | 201.9, 32.787 |
| 9 | 77.7, 31.660 | 104.0, 31.903 | 133.7, 32.041 | 170.1, 32.082 | 198.8, 32.784 |
| 10 | 80.6, 31.783 | 105.7, 31.818 | 129.5, 31.925 | 168.3, 32.203 | 204.9, 32.764 |

Straight lines were put through the runs at 300, 400, 500, 625 and 725 K. They take the two coldest runs, and further ones for as long as the framework stands, no element diffuses and the relaxed frame stays within 3 meV per atom of the coldest's (below). A line's slope is Σ (T − T̄) y / Σ (T − T̄)², where T is the temperature found and Σ (T − T̄)² = 120743 K². With y = ln V, the volume's expansion is 7.317/120743 = 61 ± 14 × 10⁻⁶/K. The same for a, b and c gives -2 ± 10, 2 ± 3 and 58 ± 20 × 10⁻⁶/K. With y the enthalpy in meV, the heat capacity is 33299/120743 = 0.2758 meV/K per atom, or 3.20 ± 0.04 k. The errors are from the blocks' errors, or from the points' scatter about the line where that is larger. These are means over that range with classical nuclei, and a classical harmonic crystal has exactly 3 k. Here Al's order falls from 0.96 to 0.48, Sr's order falls from 0.85 to 0.36 and Y's order falls from 0.94 to 0.38, so the slopes need not be those of the undisturbed crystal at 300 K.

### Whether it survives

The last frame of each run was relaxed at 0 K, cell and all. A crystal that only vibrated returns to its starting energy, one that gathered defects ends above it, and an end below it is a lower structure or distortion that this box can hold. The framework counts as standing if the order's mean over the atoms is over 0.2 and some element's is over 0.3.

| T (K) | Al order | Sr order | Y order | Mean order | Relaxed energy (meV/atom) | Relaxed V (Å³/atom) | Atoms off their sites |
| --- | --- | --- | --- | --- | --- | --- | --- |
| 300 | 0.96 | 0.85 | 0.94 | 0.93 | -0.5 | 31.339 | 4 Sr |
| 400 | 0.94 | 0.81 | 0.91 | 0.90 | -0.5 | 31.345 | 12 Sr |
| 500 | 0.90 | 0.78 | 0.86 | 0.86 | -0.4 | 31.353 | 16 Sr |
| 625 | 0.80 | 0.67 | 0.72 | 0.73 | -0.5 | 31.340 | 4 Sr |
| 725 | 0.48 | 0.36 | 0.38 | 0.40 | -0.1 | 31.349 | 0 |

The framework stood for 50 ps at 300, 400, 500, 625 and 725 K. Relaxed at 0 K, the last frame from 725 K returned to the starting structure. That from 500 K ended level with the starting structure, with 16 atoms more than 0.7 Å from any starting site of their element, and 300, 400 and 625 K gave such a state too. Most Al atoms were at some time over 1 Å from their first site at 725 K, though no D was resolved. Wide swings, groups that turn or tilt, and a few hops can each do that. Most Sr atoms were at some time over 1 Å from their first site at 725 K, though no D was resolved. Wide swings, groups that turn or tilt, and a few hops can each do that. Most Y atoms were at some time over 1 Å from their first site at 725 K, though no D was resolved. Wide swings, groups that turn or tilt, and a few hops can each do that. No element's own diffusion was resolved while the framework stood.

### Thermal motion

The atoms' paths were followed over the last 40 ps of each run.

The mean squared displacement of Al, in Å²:

| Time (ps) | 300 K | 400 K | 500 K | 625 K | 725 K |
| --- | --- | --- | --- | --- | --- |
| 0.05 | 0.050 | 0.066 | 0.085 | 0.109 | 0.125 |
| 0.10 | 0.072 | 0.096 | 0.127 | 0.165 | 0.192 |
| 0.15 | 0.065 | 0.086 | 0.117 | 0.153 | 0.180 |
| 0.26 | 0.104 | 0.138 | 0.191 | 0.250 | 0.297 |
| 0.46 | 0.080 | 0.099 | 0.151 | 0.188 | 0.249 |
| 0.77 | 0.113 | 0.133 | 0.214 | 0.237 | 0.340 |
| 1.33 | 0.125 | 0.146 | 0.265 | 0.270 | 0.455 |
| 2.29 | 0.139 | 0.178 | 0.254 | 0.286 | 0.582 |
| 3.98 | 0.116 | 0.163 | 0.224 | 0.304 | 0.647 |
| 6.02 | 0.126 | 0.160 | 0.271 | 0.280 | 0.564 |
| 8.01 | 0.115 | 0.151 | 0.222 | 0.267 | 0.564 |
| 10.00 | 0.134 | 0.174 | 0.243 | 0.301 | 0.715 |
| 11.98 | 0.122 | 0.163 | 0.257 | 0.302 | 0.744 |
| 13.97 | 0.106 | 0.162 | 0.245 | 0.307 | 0.692 |
| 16.01 | 0.132 | 0.168 | 0.242 | 0.291 | 0.657 |

The mean squared displacement of Sr, in Å²:

| Time (ps) | 300 K | 400 K | 500 K | 625 K | 725 K |
| --- | --- | --- | --- | --- | --- |
| 0.05 | 0.021 | 0.027 | 0.036 | 0.044 | 0.051 |
| 0.10 | 0.072 | 0.092 | 0.119 | 0.148 | 0.175 |
| 0.15 | 0.123 | 0.158 | 0.206 | 0.256 | 0.313 |
| 0.26 | 0.173 | 0.219 | 0.294 | 0.368 | 0.482 |
| 0.46 | 0.214 | 0.255 | 0.368 | 0.450 | 0.620 |
| 0.77 | 0.224 | 0.249 | 0.408 | 0.466 | 0.765 |
| 1.33 | 0.247 | 0.265 | 0.470 | 0.514 | 0.955 |
| 2.29 | 0.242 | 0.261 | 0.415 | 0.568 | 1.069 |
| 3.98 | 0.206 | 0.277 | 0.381 | 0.610 | 1.097 |
| 6.02 | 0.242 | 0.276 | 0.458 | 0.718 | 1.153 |
| 8.01 | 0.216 | 0.260 | 0.434 | 0.656 | 1.118 |
| 10.00 | 0.239 | 0.274 | 0.412 | 0.740 | 1.264 |
| 11.98 | 0.237 | 0.262 | 0.429 | 0.775 | 1.406 |
| 13.97 | 0.217 | 0.279 | 0.402 | 0.832 | 1.296 |
| 16.01 | 0.239 | 0.278 | 0.413 | 0.870 | 1.419 |

The mean squared displacement of Y, in Å²:

| Time (ps) | 300 K | 400 K | 500 K | 625 K | 725 K |
| --- | --- | --- | --- | --- | --- |
| 0.05 | 0.020 | 0.026 | 0.033 | 0.042 | 0.049 |
| 0.10 | 0.059 | 0.076 | 0.099 | 0.126 | 0.145 |
| 0.15 | 0.084 | 0.110 | 0.146 | 0.186 | 0.215 |
| 0.26 | 0.079 | 0.105 | 0.145 | 0.186 | 0.223 |
| 0.46 | 0.073 | 0.089 | 0.135 | 0.165 | 0.219 |
| 0.77 | 0.096 | 0.112 | 0.187 | 0.202 | 0.299 |
| 1.33 | 0.114 | 0.131 | 0.240 | 0.236 | 0.416 |
| 2.29 | 0.126 | 0.158 | 0.227 | 0.252 | 0.544 |
| 3.98 | 0.104 | 0.147 | 0.198 | 0.270 | 0.608 |
| 6.02 | 0.112 | 0.143 | 0.247 | 0.247 | 0.535 |
| 8.01 | 0.100 | 0.137 | 0.198 | 0.238 | 0.531 |
| 10.00 | 0.120 | 0.162 | 0.215 | 0.262 | 0.686 |
| 11.98 | 0.109 | 0.150 | 0.228 | 0.263 | 0.721 |
| 13.97 | 0.094 | 0.142 | 0.219 | 0.279 | 0.677 |
| 16.01 | 0.122 | 0.152 | 0.218 | 0.262 | 0.620 |

U is the variance of an atom's position along one direction, for the atoms that kept to one site, with their mean position over each picosecond within 1 Å of it, and B = 8π²U is the thermal factor that diffraction would measure. Their errors are from the scatter among copies of one site, and from how far the run was off its temperature, and are doubled, since the copies don't move independently. The counts and the furthest move compare an atom's mean position in the last picosecond with that in the first, so they leave out vibration and fast turning. D is a sixth of the slope of the mean squared displacement, between a tenth and four tenths of the run. It is resolved if it's over three times its error, from resampling the atoms, and ten atoms went beyond 2 Å, or if it's over twice its error and five went beyond 6 Å. The element then diffuses if two went beyond 6 Å, and otherwise D is an upper limit. Short of that, it changes place if any atom went beyond 2 Å, and strays if over a quarter of its atoms didn't keep to one site. Otherwise it vibrates, off its site if half its atoms ended over 0.5 Å from any.

| T (K) | Element | Atoms | Kept one site | Median from a site (Å) | U (Å²) | B (Å²) | Over 2 Å | Over 6 Å | Furthest (Å) | D (cm²/s) | Verdict |
| --- | --- | --- | --- | --- | --- | --- | --- | --- | --- | --- | --- |
| 300 | Al | 96 | 96 | 0.06 | 0.0203 ± 0.0002 | 1.60 ± 0.01 | 0 | 0 | 0.3 | not resolved | vibrates |
| 300 | Sr | 72 | 58 | 0.19 | 0.0350 ± 0.0005 | 2.77 ± 0.04 | 0 | 0 | 0.4 | not resolved | vibrates |
| 300 | Y | 312 | 312 | 0.06 | 0.0182 ± 0.0001 | 1.44 ± 0.01 | 0 | 0 | 0.3 | not resolved | vibrates |
| 400 | Al | 96 | 96 | 0.12 | 0.0271 ± 0.0011 | 2.14 ± 0.08 | 0 | 0 | 0.6 | not resolved | vibrates |
| 400 | Sr | 72 | 51 | 0.18 | 0.0413 ± 0.0017 | 3.26 ± 0.13 | 0 | 0 | 0.7 | not resolved | strays |
| 400 | Y | 312 | 312 | 0.12 | 0.0243 ± 0.0009 | 1.92 ± 0.07 | 0 | 0 | 0.6 | not resolved | vibrates |
| 500 | Al | 96 | 96 | 0.28 | 0.0389 ± 0.0002 | 3.07 ± 0.02 | 0 | 0 | 0.3 | not resolved | vibrates |
| 500 | Sr | 72 | 40 | 0.28 | 0.0546 ± 0.0010 | 4.31 ± 0.08 | 0 | 0 | 0.8 | not resolved | strays |
| 500 | Y | 312 | 312 | 0.28 | 0.0347 ± 0.0001 | 2.74 ± 0.01 | 0 | 0 | 0.4 | not resolved | vibrates |
| 625 | Al | 96 | 95 | 0.19 | 0.0488 ± 0.0011 | 3.85 ± 0.08 | 0 | 0 | 0.7 | not resolved | vibrates |
| 625 | Sr | 72 | 40 | 0.33 | 0.0674 ± 0.0019 | 5.32 ± 0.15 | 0 | 0 | 1.4 | not resolved | strays |
| 625 | Y | 312 | 292 | 0.20 | 0.0416 ± 0.0009 | 3.29 ± 0.07 | 0 | 0 | 0.7 | not resolved | vibrates |
| 725 | Al | 96 | 38 | 0.47 | 0.0493 ± 0.0010 | 3.89 ± 0.08 | 0 | 0 | 1.0 | not resolved | strays |
| 725 | Sr | 72 | 16 | 0.60 | 0.0660 ± 0.0014 | 5.21 ± 0.11 | 1 | 0 | 2.0 | not resolved | changes place |
| 725 | Y | 312 | 112 | 0.48 | 0.0388 ± 0.0006 | 3.07 ± 0.05 | 0 | 0 | 1.2 | not resolved | strays |

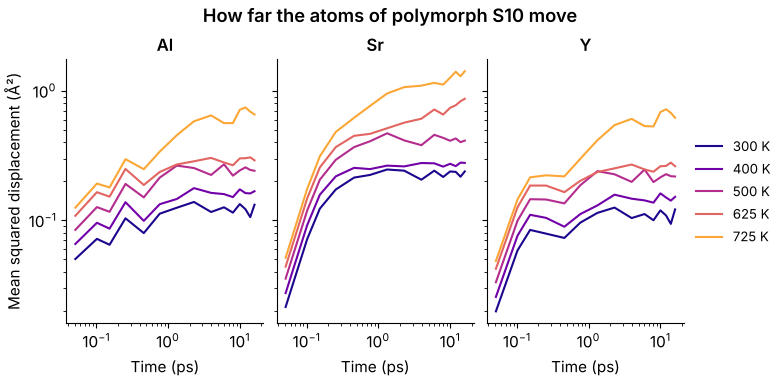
Each element's mean squared displacement against time in polymorph S10, with no defects put in. A level line is bounded motion, such as vibration or a group's turning, and one that keeps rising is hopping, diffusion or the sliding of layers or chains.

### Radial distributions

g(r) is the density of one element's atoms at a distance r from another's, over their mean density. It was gathered in the mean cell in steps of 0.05 Å, and is printed in steps of 0.1 Å from the first that isn't empty.

At 300 K:

| r (Å) | Al–Al | Al–Sr | Al–Y | Sr–Sr | Sr–Y | Y–Y |
| --- | --- | --- | --- | --- | --- | --- |
| 2.85 | 0 | 0 | 0.22 | 0 | 0 | 0 |
| 2.95 | 0 | 0 | 2.69 | 0 | 0 | 0 |
| 3.05 | 0.01 | 0 | 8.33 | 0 | 0 | 0.01 |
| 3.15 | 0.03 | 0 | 10.37 | 0 | 0 | 0.17 |
| 3.25 | 0.11 | 0.09 | 6.16 | 0 | 0.02 | 1.03 |
| 3.35 | 0.31 | 0.35 | 2.21 | 0.13 | 0.08 | 2.66 |
| 3.45 | 1.02 | 0.61 | 0.60 | 0.67 | 0.29 | 4.17 |
| 3.55 | 2.52 | 0.61 | 0.11 | 2.74 | 0.67 | 5.36 |
| 3.65 | 4.30 | 0.35 | 0.06 | 7.29 | 1.17 | 5.78 |
| 3.75 | 5.44 | 0.19 | 0.17 | 11.52 | 1.58 | 4.51 |
| 3.85 | 4.22 | 0.05 | 0.39 | 10.96 | 1.74 | 2.39 |
| 3.95 | 2.11 | 0 | 0.76 | 9.37 | 1.53 | 0.88 |
| 4.05 | 0.73 | 0.02 | 1.12 | 8.79 | 1.09 | 0.26 |
| 4.15 | 0.22 | 0.04 | 1.31 | 8.25 | 0.72 | 0.12 |
| 4.25 | 0.02 | 0.12 | 1.26 | 6.29 | 0.45 | 0.09 |
| 4.35 | 0 | 0.28 | 0.98 | 5.13 | 0.30 | 0.09 |
| 4.45 | 0 | 0.51 | 0.63 | 3.77 | 0.22 | 0.08 |
| 4.55 | 0 | 0.60 | 0.32 | 2.63 | 0.15 | 0.06 |
| 4.65 | 0.01 | 0.53 | 0.13 | 1.96 | 0.14 | 0.06 |
| 4.75 | 0.04 | 0.33 | 0.06 | 1.88 | 0.11 | 0.15 |
| 4.85 | 0.13 | 0.17 | 0.03 | 1.64 | 0.11 | 0.43 |
| 4.95 | 0.47 | 0.08 | 0.04 | 1.53 | 0.16 | 0.94 |
| 5.05 | 0.96 | 0.02 | 0.04 | 1.44 | 0.27 | 1.58 |
| 5.15 | 1.47 | 0 | 0.07 | 1.37 | 0.32 | 1.96 |
| 5.25 | 1.47 | 0 | 0.22 | 1.00 | 0.37 | 1.79 |
| 5.35 | 1.24 | 0 | 0.73 | 0.96 | 0.38 | 1.24 |
| 5.45 | 0.70 | 0.04 | 1.58 | 0.79 | 0.39 | 0.67 |
| 5.55 | 0.30 | 0.17 | 2.55 | 0.90 | 0.35 | 0.35 |
| 5.65 | 0.10 | 0.42 | 2.69 | 0.78 | 0.31 | 0.27 |
| 5.75 | 0.02 | 0.70 | 2.20 | 0.84 | 0.25 | 0.27 |
| 5.85 | 0.01 | 0.89 | 1.71 | 0.84 | 0.22 | 0.28 |
| 5.95 | 0.05 | 0.92 | 2.01 | 1.13 | 0.23 | 0.37 |

At 400 K:

| r (Å) | Al–Al | Al–Sr | Al–Y | Sr–Sr | Sr–Y | Y–Y |
| --- | --- | --- | --- | --- | --- | --- |
| 2.75 | 0 | 0 | 0.01 | 0 | 0 | 0 |
| 2.85 | 0 | 0 | 0.45 | 0 | 0 | 0 |
| 2.95 | 0.01 | 0 | 3.10 | 0 | 0 | 0 |
| 3.05 | 0.01 | 0 | 7.89 | 0 | 0 | 0.02 |
| 3.15 | 0.03 | 0.02 | 9.33 | 0 | 0 | 0.25 |
| 3.25 | 0.13 | 0.09 | 6.15 | 0.01 | 0.03 | 1.11 |
| 3.35 | 0.45 | 0.37 | 2.67 | 0.09 | 0.12 | 2.72 |
| 3.45 | 1.11 | 0.52 | 0.86 | 0.71 | 0.30 | 4.22 |
| 3.55 | 2.58 | 0.58 | 0.24 | 3.12 | 0.71 | 5.21 |
| 3.65 | 3.85 | 0.39 | 0.14 | 7.22 | 1.15 | 5.35 |
| 3.75 | 4.54 | 0.17 | 0.22 | 10.59 | 1.59 | 4.26 |
| 3.85 | 4.21 | 0.08 | 0.45 | 10.87 | 1.65 | 2.53 |
| 3.95 | 2.51 | 0.03 | 0.76 | 9.73 | 1.43 | 1.13 |
| 4.05 | 1.16 | 0.04 | 1.10 | 8.43 | 1.10 | 0.42 |
| 4.15 | 0.34 | 0.06 | 1.24 | 7.77 | 0.69 | 0.16 |
| 4.25 | 0.04 | 0.20 | 1.17 | 6.55 | 0.46 | 0.10 |
| 4.35 | 0.02 | 0.29 | 0.98 | 5.31 | 0.34 | 0.09 |
| 4.45 | 0 | 0.40 | 0.61 | 3.88 | 0.23 | 0.07 |
| 4.55 | 0 | 0.48 | 0.34 | 2.98 | 0.18 | 0.06 |
| 4.65 | 0.02 | 0.52 | 0.17 | 2.34 | 0.14 | 0.08 |
| 4.75 | 0.05 | 0.32 | 0.07 | 1.67 | 0.11 | 0.19 |
| 4.85 | 0.24 | 0.20 | 0.04 | 1.55 | 0.13 | 0.47 |
| 4.95 | 0.44 | 0.11 | 0.03 | 1.41 | 0.18 | 0.91 |
| 5.05 | 0.94 | 0.04 | 0.05 | 1.23 | 0.24 | 1.47 |
| 5.15 | 1.20 | 0.01 | 0.10 | 1.21 | 0.30 | 1.80 |
| 5.25 | 1.49 | 0.01 | 0.30 | 1.18 | 0.37 | 1.75 |
| 5.35 | 1.20 | 0.02 | 0.78 | 1.04 | 0.38 | 1.28 |
| 5.45 | 0.77 | 0.08 | 1.62 | 0.99 | 0.39 | 0.78 |
| 5.55 | 0.38 | 0.18 | 2.34 | 0.86 | 0.36 | 0.42 |
| 5.65 | 0.14 | 0.40 | 2.54 | 0.89 | 0.30 | 0.29 |
| 5.75 | 0.04 | 0.67 | 2.21 | 0.92 | 0.27 | 0.26 |
| 5.85 | 0.05 | 0.82 | 1.85 | 0.97 | 0.25 | 0.29 |
| 5.95 | 0.12 | 0.82 | 2.07 | 1.13 | 0.21 | 0.40 |

At 500 K:

| r (Å) | Al–Al | Al–Sr | Al–Y | Sr–Sr | Sr–Y | Y–Y |
| --- | --- | --- | --- | --- | --- | --- |
| 2.75 | 0 | 0 | 0.05 | 0 | 0 | 0 |
| 2.85 | 0 | 0 | 0.78 | 0 | 0 | 0 |
| 2.95 | 0.01 | 0 | 3.53 | 0 | 0 | 0.01 |
| 3.05 | 0.05 | 0.01 | 7.32 | 0 | 0 | 0.06 |
| 3.15 | 0.16 | 0.04 | 8.30 | 0 | 0.01 | 0.36 |
| 3.25 | 0.20 | 0.11 | 5.97 | 0.02 | 0.05 | 1.26 |
| 3.35 | 0.69 | 0.27 | 3.04 | 0.37 | 0.15 | 2.79 |
| 3.45 | 1.51 | 0.51 | 1.22 | 1.35 | 0.34 | 4.16 |
| 3.55 | 2.26 | 0.58 | 0.46 | 3.34 | 0.75 | 5.09 |
| 3.65 | 3.48 | 0.32 | 0.26 | 6.95 | 1.16 | 4.98 |
| 3.75 | 4.08 | 0.20 | 0.33 | 9.62 | 1.51 | 3.99 |
| 3.85 | 3.81 | 0.14 | 0.52 | 9.96 | 1.51 | 2.55 |
| 3.95 | 2.51 | 0.08 | 0.78 | 9.86 | 1.38 | 1.31 |
| 4.05 | 1.44 | 0.06 | 1.00 | 8.89 | 1.02 | 0.60 |
| 4.15 | 0.63 | 0.08 | 1.09 | 7.34 | 0.73 | 0.26 |
| 4.25 | 0.20 | 0.19 | 1.04 | 6.52 | 0.52 | 0.15 |
| 4.35 | 0.04 | 0.27 | 0.90 | 5.17 | 0.40 | 0.08 |
| 4.45 | 0.01 | 0.35 | 0.64 | 4.12 | 0.24 | 0.08 |
| 4.55 | 0 | 0.45 | 0.40 | 2.98 | 0.18 | 0.08 |
| 4.65 | 0.02 | 0.43 | 0.23 | 2.33 | 0.14 | 0.12 |
| 4.75 | 0.10 | 0.39 | 0.12 | 1.90 | 0.15 | 0.27 |
| 4.85 | 0.28 | 0.23 | 0.06 | 1.66 | 0.16 | 0.51 |
| 4.95 | 0.53 | 0.10 | 0.05 | 1.50 | 0.19 | 0.93 |
| 5.05 | 0.93 | 0.09 | 0.08 | 1.33 | 0.25 | 1.35 |
| 5.15 | 1.18 | 0.03 | 0.16 | 1.28 | 0.31 | 1.64 |
| 5.25 | 1.17 | 0.02 | 0.43 | 1.03 | 0.34 | 1.59 |
| 5.35 | 1.12 | 0.04 | 0.91 | 1.05 | 0.35 | 1.25 |
| 5.45 | 0.81 | 0.11 | 1.56 | 1.00 | 0.37 | 0.86 |
| 5.55 | 0.48 | 0.23 | 2.08 | 0.94 | 0.35 | 0.53 |
| 5.65 | 0.21 | 0.40 | 2.39 | 1.05 | 0.30 | 0.37 |
| 5.75 | 0.09 | 0.58 | 2.16 | 1.01 | 0.27 | 0.30 |
| 5.85 | 0.10 | 0.69 | 2.05 | 0.94 | 0.24 | 0.32 |
| 5.95 | 0.21 | 0.80 | 2.13 | 1.19 | 0.23 | 0.49 |

At 625 K:

| r (Å) | Al–Al | Al–Sr | Al–Y | Sr–Sr | Sr–Y | Y–Y |
| --- | --- | --- | --- | --- | --- | --- |
| 2.65 | 0 | 0 | 0.01 | 0 | 0 | 0 |
| 2.75 | 0.01 | 0 | 0.15 | 0 | 0 | 0 |
| 2.85 | 0.01 | 0 | 1.16 | 0 | 0 | 0 |
| 2.95 | 0.02 | 0 | 3.84 | 0 | 0 | 0.02 |
| 3.05 | 0.09 | 0.01 | 6.73 | 0 | 0 | 0.12 |
| 3.15 | 0.21 | 0.06 | 7.46 | 0 | 0.02 | 0.50 |
| 3.25 | 0.42 | 0.12 | 5.67 | 0.10 | 0.06 | 1.45 |
| 3.35 | 0.98 | 0.32 | 3.29 | 0.38 | 0.17 | 2.76 |
| 3.45 | 1.58 | 0.41 | 1.61 | 1.55 | 0.47 | 4.19 |
| 3.55 | 2.27 | 0.44 | 0.72 | 3.83 | 0.75 | 4.77 |
| 3.65 | 3.10 | 0.39 | 0.41 | 6.92 | 1.14 | 4.64 |
| 3.75 | 3.45 | 0.26 | 0.42 | 8.71 | 1.38 | 3.73 |
| 3.85 | 3.23 | 0.14 | 0.56 | 10.10 | 1.41 | 2.55 |
| 3.95 | 2.68 | 0.10 | 0.72 | 9.54 | 1.29 | 1.51 |
| 4.05 | 1.63 | 0.10 | 0.92 | 8.39 | 1.09 | 0.77 |
| 4.15 | 0.87 | 0.12 | 1.00 | 7.46 | 0.77 | 0.37 |
| 4.25 | 0.39 | 0.15 | 0.98 | 5.97 | 0.52 | 0.20 |
| 4.35 | 0.14 | 0.25 | 0.83 | 5.41 | 0.35 | 0.11 |
| 4.45 | 0.04 | 0.32 | 0.64 | 4.13 | 0.27 | 0.08 |
| 4.55 | 0.03 | 0.41 | 0.45 | 3.10 | 0.20 | 0.10 |
| 4.65 | 0.05 | 0.36 | 0.27 | 2.51 | 0.16 | 0.16 |
| 4.75 | 0.16 | 0.32 | 0.15 | 2.03 | 0.17 | 0.32 |
| 4.85 | 0.33 | 0.26 | 0.09 | 1.81 | 0.19 | 0.55 |
| 4.95 | 0.52 | 0.18 | 0.07 | 1.52 | 0.20 | 0.94 |
| 5.05 | 0.87 | 0.10 | 0.14 | 1.35 | 0.26 | 1.27 |
| 5.15 | 1.12 | 0.07 | 0.26 | 1.23 | 0.30 | 1.46 |
| 5.25 | 1.11 | 0.04 | 0.53 | 1.26 | 0.34 | 1.46 |
| 5.35 | 1.02 | 0.05 | 0.95 | 1.12 | 0.36 | 1.23 |
| 5.45 | 0.77 | 0.13 | 1.47 | 0.98 | 0.34 | 0.93 |
| 5.55 | 0.48 | 0.24 | 1.97 | 1.03 | 0.33 | 0.60 |
| 5.65 | 0.30 | 0.37 | 2.14 | 1.06 | 0.31 | 0.43 |
| 5.75 | 0.18 | 0.60 | 2.20 | 1.15 | 0.28 | 0.36 |
| 5.85 | 0.19 | 0.68 | 2.18 | 1.14 | 0.25 | 0.38 |
| 5.95 | 0.44 | 0.72 | 2.24 | 1.29 | 0.27 | 0.57 |

At 725 K:

| r (Å) | Al–Al | Al–Sr | Al–Y | Sr–Sr | Sr–Y | Y–Y |
| --- | --- | --- | --- | --- | --- | --- |
| 2.65 | 0.01 | 0 | 0.02 | 0 | 0 | 0 |
| 2.75 | 0.04 | 0 | 0.22 | 0 | 0 | 0 |
| 2.85 | 0.05 | 0 | 1.43 | 0 | 0 | 0 |
| 2.95 | 0.09 | 0.01 | 4.08 | 0 | 0 | 0.03 |
| 3.05 | 0.17 | 0.01 | 6.64 | 0 | 0 | 0.15 |
| 3.15 | 0.36 | 0.07 | 7.15 | 0.01 | 0.03 | 0.57 |
| 3.25 | 0.65 | 0.21 | 5.50 | 0.04 | 0.08 | 1.55 |
| 3.35 | 1.06 | 0.26 | 3.33 | 0.43 | 0.21 | 2.88 |
| 3.45 | 1.81 | 0.36 | 1.74 | 1.21 | 0.46 | 4.21 |
| 3.55 | 2.33 | 0.37 | 0.93 | 2.57 | 0.75 | 4.80 |
| 3.65 | 3.11 | 0.36 | 0.54 | 4.55 | 1.10 | 4.61 |
| 3.75 | 3.17 | 0.24 | 0.47 | 6.28 | 1.26 | 3.73 |
| 3.85 | 3.14 | 0.20 | 0.58 | 7.94 | 1.24 | 2.55 |
| 3.95 | 2.41 | 0.13 | 0.72 | 8.24 | 1.18 | 1.50 |
| 4.05 | 1.58 | 0.11 | 0.85 | 8.42 | 0.97 | 0.82 |
| 4.15 | 0.89 | 0.11 | 0.91 | 8.04 | 0.72 | 0.40 |
| 4.25 | 0.44 | 0.18 | 0.92 | 6.95 | 0.56 | 0.22 |
| 4.35 | 0.20 | 0.18 | 0.84 | 6.31 | 0.39 | 0.14 |
| 4.45 | 0.10 | 0.28 | 0.66 | 4.92 | 0.29 | 0.11 |
| 4.55 | 0.10 | 0.30 | 0.50 | 3.88 | 0.23 | 0.12 |
| 4.65 | 0.09 | 0.35 | 0.31 | 3.37 | 0.19 | 0.22 |
| 4.75 | 0.16 | 0.27 | 0.18 | 2.57 | 0.20 | 0.36 |
| 4.85 | 0.30 | 0.26 | 0.14 | 2.22 | 0.19 | 0.62 |
| 4.95 | 0.58 | 0.19 | 0.12 | 1.81 | 0.21 | 0.95 |
| 5.05 | 0.82 | 0.18 | 0.17 | 1.57 | 0.27 | 1.27 |
| 5.15 | 0.96 | 0.11 | 0.33 | 1.25 | 0.30 | 1.43 |
| 5.25 | 1.03 | 0.09 | 0.61 | 1.19 | 0.32 | 1.39 |
| 5.35 | 0.93 | 0.09 | 1.02 | 1.13 | 0.33 | 1.18 |
| 5.45 | 0.81 | 0.15 | 1.47 | 1.10 | 0.33 | 0.92 |
| 5.55 | 0.57 | 0.28 | 1.93 | 0.94 | 0.29 | 0.63 |
| 5.65 | 0.38 | 0.37 | 2.15 | 0.97 | 0.29 | 0.47 |
| 5.75 | 0.25 | 0.50 | 2.24 | 1.09 | 0.29 | 0.39 |
| 5.85 | 0.31 | 0.68 | 2.32 | 1.09 | 0.27 | 0.45 |
| 5.95 | 0.51 | 0.70 | 2.36 | 1.15 | 0.30 | 0.69 |

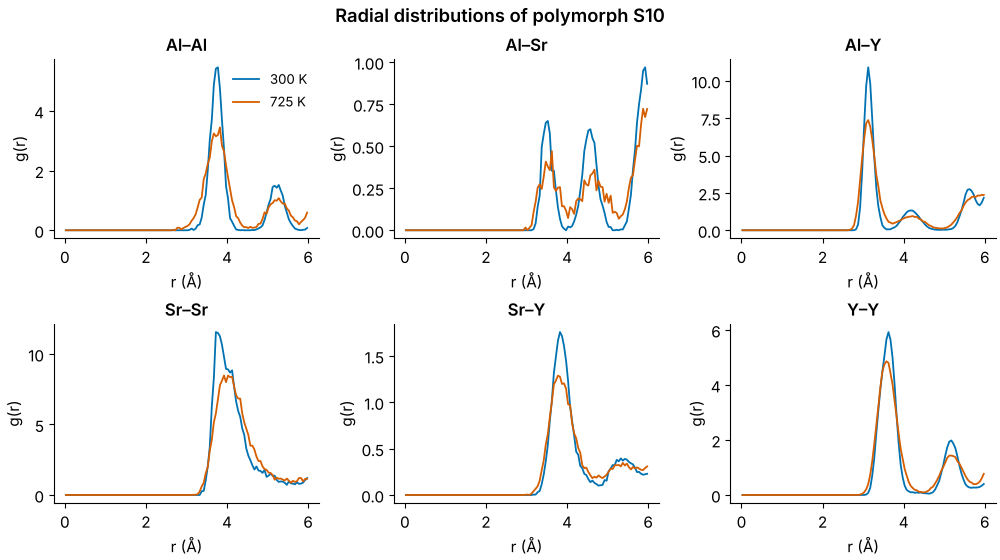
The radial distribution of each pair of elements in polymorph S10, at 300 and 725 K.

The number of neighbours is the integral of 4πr²ρ g(r) out to the minimum after the first peak, on the finer steps. A peak under 0.8 doesn't count, and a pair is left out unless g(r), smoothed, then falls to under 1 and under 0.6 of the peak within the range gathered.

| T (K) | Pair | Peak (Å) | Height | Minimum (Å) | Of the second round the first | Of the first round the second |
| --- | --- | --- | --- | --- | --- | --- |
| 300 | Al–Al | 3.78 | 5.5 | 4.50 | 2.33 | 2.33 |
| 400 | Al–Al | 3.78 | 4.6 | 4.50 | 2.33 | 2.33 |
| 500 | Al–Al | 3.73 | 4.2 | 4.55 | 2.33 | 2.33 |
| 625 | Al–Al | 3.78 | 3.5 | 4.55 | 2.33 | 2.33 |
| 725 | Al–Al | 3.83 | 3.4 | 4.65 | 2.34 | 2.34 |
| 300 | Al–Y | 3.12 | 10.9 | 3.65 | 7.84 | 2.41 |
| 400 | Al–Y | 3.12 | 9.7 | 3.70 | 7.87 | 2.42 |
| 500 | Al–Y | 3.12 | 8.6 | 4.95 | 11.12 | 3.42 |
| 625 | Al–Y | 3.12 | 7.7 | 4.95 | 11.11 | 3.42 |
| 725 | Al–Y | 3.12 | 7.4 | 4.95 | 11.12 | 3.42 |
| 300 | Sr–Sr | 3.73 | 11.6 | 5.70 | 9.53 | 9.53 |
| 400 | Sr–Sr | 3.83 | 11.1 | 5.65 | 9.42 | 9.42 |
| 500 | Sr–Sr | 3.88 | 10.4 | 5.55 | 9.21 | 9.21 |
| 725 | Sr–Sr | 3.93 | 8.5 | 5.65 | 9.18 | 9.18 |
| 300 | Sr–Y | 3.83 | 1.8 | 4.80 | 4.06 | 0.94 |
| 400 | Sr–Y | 3.88 | 1.7 | 4.80 | 4.04 | 0.93 |
| 500 | Sr–Y | 3.83 | 1.6 | 4.75 | 3.98 | 0.92 |
| 625 | Sr–Y | 3.88 | 1.4 | 4.75 | 3.96 | 0.91 |
| 725 | Sr–Y | 3.78 | 1.3 | 4.75 | 3.76 | 0.87 |
| 300 | Y–Y | 3.62 | 5.9 | 4.60 | 9.32 | 9.32 |
| 400 | Y–Y | 3.62 | 5.6 | 4.55 | 9.30 | 9.30 |
| 500 | Y–Y | 3.58 | 5.2 | 4.50 | 9.28 | 9.28 |
| 625 | Y–Y | 3.58 | 4.9 | 4.50 | 9.28 | 9.28 |
| 725 | Y–Y | 3.58 | 4.9 | 4.50 | 9.28 | 9.28 |

### Vibrational spectra

Each element's spectrum is the power of the Fourier transform of its velocities, in overlapping windows of 4 ps, with the frequencies corrected for the time step. For comparison the 1440 harmonic modes of the same box were found at 0 K by finite displacements, up to 7.9 THz, and 3 of them are imaginary, down to 0.60i THz. Those are counted as real here. The difference between the two is from expansion and anharmonic motion.

The spectrum of Al in 1/THz, smoothed by a Gaussian of σ = 0.15 THz, up to 8.9 THz and without the empty rows:

| THz | Harmonic | 300 K | 400 K | 500 K | 625 K | 725 K |
| --- | --- | --- | --- | --- | --- | --- |
| 0.12 | 0.003 | 0.002 | 0.002 | 0.005 | 0.003 | 0.006 |
| 0.38 | 0.004 | 0.004 | 0.003 | 0.006 | 0.004 | 0.006 |
| 0.62 | 0.004 | 0.005 | 0.004 | 0.006 | 0.006 | 0.007 |
| 0.88 | 0.005 | 0.007 | 0.008 | 0.009 | 0.010 | 0.011 |
| 1.12 | 0.007 | 0.013 | 0.015 | 0.018 | 0.021 | 0.019 |
| 1.38 | 0.016 | 0.031 | 0.032 | 0.036 | 0.038 | 0.035 |
| 1.62 | 0.041 | 0.054 | 0.051 | 0.056 | 0.057 | 0.055 |
| 1.88 | 0.055 | 0.070 | 0.068 | 0.069 | 0.072 | 0.069 |
| 2.12 | 0.077 | 0.079 | 0.081 | 0.079 | 0.078 | 0.074 |
| 2.38 | 0.079 | 0.076 | 0.082 | 0.077 | 0.072 | 0.068 |
| 2.62 | 0.068 | 0.063 | 0.066 | 0.064 | 0.062 | 0.057 |
| 2.88 | 0.051 | 0.053 | 0.051 | 0.054 | 0.055 | 0.050 |
| 3.12 | 0.045 | 0.048 | 0.046 | 0.048 | 0.050 | 0.047 |
| 3.38 | 0.039 | 0.045 | 0.045 | 0.045 | 0.046 | 0.045 |
| 3.62 | 0.039 | 0.045 | 0.044 | 0.044 | 0.042 | 0.043 |
| 3.88 | 0.037 | 0.038 | 0.037 | 0.039 | 0.036 | 0.038 |
| 4.12 | 0.023 | 0.026 | 0.027 | 0.030 | 0.031 | 0.033 |
| 4.38 | 0.012 | 0.019 | 0.020 | 0.025 | 0.028 | 0.031 |
| 4.62 | 0.007 | 0.016 | 0.019 | 0.025 | 0.029 | 0.033 |
| 4.88 | 0.005 | 0.017 | 0.021 | 0.029 | 0.035 | 0.039 |
| 5.12 | 0.002 | 0.024 | 0.030 | 0.040 | 0.048 | 0.053 |
| 5.38 | 0.007 | 0.054 | 0.059 | 0.071 | 0.083 | 0.083 |
| 5.62 | 0.061 | 0.114 | 0.119 | 0.126 | 0.143 | 0.133 |
| 5.88 | 0.148 | 0.194 | 0.202 | 0.194 | 0.207 | 0.203 |
| 6.12 | 0.241 | 0.252 | 0.262 | 0.264 | 0.272 | 0.290 |
| 6.38 | 0.263 | 0.316 | 0.337 | 0.375 | 0.389 | 0.416 |
| 6.62 | 0.334 | 0.498 | 0.507 | 0.532 | 0.533 | 0.532 |
| 6.88 | 0.690 | 0.644 | 0.614 | 0.582 | 0.562 | 0.526 |
| 7.12 | 0.734 | 0.541 | 0.506 | 0.450 | 0.405 | 0.379 |
| 7.38 | 0.584 | 0.316 | 0.293 | 0.248 | 0.203 | 0.204 |
| 7.62 | 0.191 | 0.147 | 0.133 | 0.106 | 0.091 | 0.098 |
| 7.88 | 0.107 | 0.058 | 0.054 | 0.047 | 0.048 | 0.053 |
| 8.12 | 0.020 | 0.022 | 0.025 | 0.028 | 0.035 | 0.038 |
| 8.38 | 0.000 | 0.014 | 0.018 | 0.023 | 0.029 | 0.032 |
| 8.62 | 0.000 | 0.012 | 0.016 | 0.021 | 0.025 | 0.028 |
| 8.88 | 0.000 | 0.012 | 0.015 | 0.020 | 0.023 | 0.025 |

The spectrum of Sr in 1/THz, smoothed by a Gaussian of σ = 0.15 THz, up to 8.9 THz and without the empty rows:

| THz | Harmonic | 300 K | 400 K | 500 K | 625 K | 725 K |
| --- | --- | --- | --- | --- | --- | --- |
| 0.12 | 0.030 | 0.018 | 0.012 | 0.023 | 0.022 | 0.041 |
| 0.38 | 0.081 | 0.044 | 0.032 | 0.053 | 0.051 | 0.078 |
| 0.62 | 0.071 | 0.093 | 0.086 | 0.109 | 0.115 | 0.123 |
| 0.88 | 0.127 | 0.169 | 0.171 | 0.172 | 0.192 | 0.179 |
| 1.12 | 0.173 | 0.222 | 0.220 | 0.202 | 0.227 | 0.234 |
| 1.38 | 0.216 | 0.258 | 0.236 | 0.228 | 0.247 | 0.277 |
| 1.62 | 0.241 | 0.283 | 0.271 | 0.258 | 0.277 | 0.323 |
| 1.88 | 0.292 | 0.286 | 0.305 | 0.283 | 0.306 | 0.363 |
| 2.12 | 0.358 | 0.301 | 0.328 | 0.321 | 0.329 | 0.380 |
| 2.38 | 0.330 | 0.315 | 0.358 | 0.361 | 0.348 | 0.366 |
| 2.62 | 0.312 | 0.349 | 0.393 | 0.392 | 0.376 | 0.358 |
| 2.88 | 0.386 | 0.397 | 0.407 | 0.392 | 0.380 | 0.344 |
| 3.12 | 0.386 | 0.361 | 0.351 | 0.333 | 0.316 | 0.278 |
| 3.38 | 0.321 | 0.258 | 0.250 | 0.247 | 0.233 | 0.201 |
| 3.62 | 0.218 | 0.203 | 0.195 | 0.209 | 0.188 | 0.149 |
| 3.88 | 0.180 | 0.188 | 0.167 | 0.184 | 0.158 | 0.110 |
| 4.12 | 0.168 | 0.134 | 0.110 | 0.114 | 0.105 | 0.074 |
| 4.38 | 0.078 | 0.062 | 0.050 | 0.049 | 0.051 | 0.042 |
| 4.62 | 0.018 | 0.022 | 0.019 | 0.021 | 0.023 | 0.020 |
| 4.88 | 0.003 | 0.008 | 0.008 | 0.011 | 0.012 | 0.011 |
| 5.12 | 0.001 | 0.004 | 0.005 | 0.007 | 0.007 | 0.007 |
| 5.38 | 0.000 | 0.003 | 0.003 | 0.005 | 0.005 | 0.005 |
| 5.62 | 0.000 | 0.003 | 0.003 | 0.004 | 0.004 | 0.004 |
| 5.88 | 0.001 | 0.002 | 0.003 | 0.003 | 0.003 | 0.003 |
| 6.12 | 0.001 | 0.002 | 0.002 | 0.002 | 0.002 | 0.002 |
| 6.38 | 0.000 | 0.001 | 0.001 | 0.002 | 0.002 | 0.002 |
| 6.62 | 0.000 | 0.001 | 0.001 | 0.001 | 0.001 | 0.001 |
| 6.88 | 0.000 | 0.001 | 0.001 | 0.001 | 0.001 | 0.001 |
| 7.12 | 0.000 | 0.001 | 0.001 | 0.001 | 0.001 | 0.001 |

The spectrum of Y in 1/THz, smoothed by a Gaussian of σ = 0.15 THz, up to 8.9 THz and without the empty rows:

| THz | Harmonic | 300 K | 400 K | 500 K | 625 K | 725 K |
| --- | --- | --- | --- | --- | --- | --- |
| 0.12 | 0.011 | 0.007 | 0.007 | 0.014 | 0.009 | 0.020 |
| 0.38 | 0.014 | 0.012 | 0.009 | 0.019 | 0.013 | 0.019 |
| 0.62 | 0.013 | 0.014 | 0.013 | 0.018 | 0.018 | 0.021 |
| 0.88 | 0.016 | 0.021 | 0.023 | 0.025 | 0.029 | 0.032 |
| 1.12 | 0.022 | 0.037 | 0.043 | 0.045 | 0.054 | 0.054 |
| 1.38 | 0.052 | 0.083 | 0.087 | 0.092 | 0.101 | 0.096 |
| 1.62 | 0.123 | 0.146 | 0.142 | 0.150 | 0.158 | 0.157 |
| 1.88 | 0.169 | 0.198 | 0.199 | 0.210 | 0.219 | 0.218 |
| 2.12 | 0.254 | 0.249 | 0.269 | 0.276 | 0.269 | 0.270 |
| 2.38 | 0.309 | 0.278 | 0.310 | 0.306 | 0.290 | 0.292 |
| 2.62 | 0.309 | 0.289 | 0.305 | 0.303 | 0.301 | 0.293 |
| 2.88 | 0.306 | 0.313 | 0.311 | 0.311 | 0.314 | 0.306 |
| 3.12 | 0.325 | 0.336 | 0.333 | 0.321 | 0.323 | 0.325 |
| 3.38 | 0.337 | 0.350 | 0.344 | 0.321 | 0.329 | 0.334 |
| 3.62 | 0.350 | 0.355 | 0.343 | 0.328 | 0.325 | 0.327 |
| 3.88 | 0.345 | 0.328 | 0.327 | 0.319 | 0.302 | 0.300 |
| 4.12 | 0.321 | 0.278 | 0.272 | 0.265 | 0.257 | 0.245 |
| 4.38 | 0.237 | 0.210 | 0.186 | 0.188 | 0.190 | 0.181 |
| 4.62 | 0.138 | 0.141 | 0.119 | 0.130 | 0.129 | 0.125 |
| 4.88 | 0.097 | 0.088 | 0.078 | 0.083 | 0.079 | 0.074 |
| 5.12 | 0.047 | 0.042 | 0.042 | 0.040 | 0.039 | 0.039 |
| 5.38 | 0.009 | 0.016 | 0.019 | 0.020 | 0.022 | 0.023 |
| 5.62 | 0.003 | 0.011 | 0.014 | 0.015 | 0.018 | 0.019 |
| 5.88 | 0.006 | 0.013 | 0.016 | 0.017 | 0.019 | 0.020 |
| 6.12 | 0.013 | 0.017 | 0.019 | 0.020 | 0.022 | 0.024 |
| 6.38 | 0.016 | 0.020 | 0.022 | 0.024 | 0.027 | 0.029 |
| 6.62 | 0.019 | 0.028 | 0.030 | 0.031 | 0.033 | 0.035 |
| 6.88 | 0.036 | 0.035 | 0.036 | 0.033 | 0.034 | 0.034 |
| 7.12 | 0.041 | 0.031 | 0.031 | 0.027 | 0.026 | 0.025 |
| 7.38 | 0.035 | 0.019 | 0.019 | 0.016 | 0.014 | 0.014 |
| 7.62 | 0.012 | 0.010 | 0.009 | 0.007 | 0.007 | 0.007 |
| 7.88 | 0.008 | 0.004 | 0.004 | 0.003 | 0.004 | 0.004 |
| 8.12 | 0.001 | 0.002 | 0.002 | 0.002 | 0.003 | 0.003 |
| 8.38 | 0.000 | 0.001 | 0.001 | 0.002 | 0.002 | 0.002 |
| 8.62 | 0.000 | 0.001 | 0.001 | 0.002 | 0.002 | 0.002 |
| 8.88 | 0.000 | 0.001 | 0.001 | 0.001 | 0.002 | 0.002 |

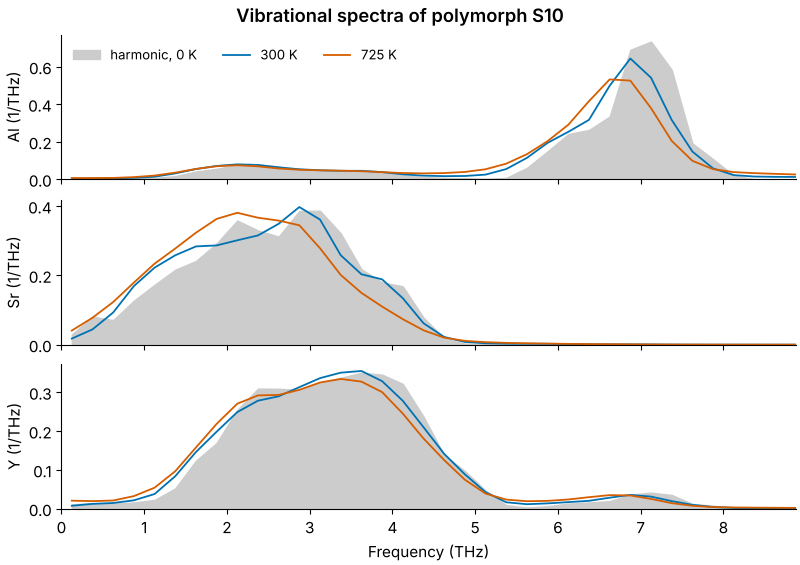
Each element's vibrational spectrum in polymorph S10, from its velocities at 300 and 725 K, over the harmonic spectrum of the same box at 0 K (grey). Each curve has an area of 1.

Each element's mean frequency is the first moment of its spectrum before smoothing, from 0.2 THz to a quarter above the highest harmonic mode. Broad tails count in it, so it can rise while the peaks fall. The table has it in THz, with the error from the scatter between parts of the run, and its change from the harmonic one.

| Element | Harmonic | 300 K | 400 K | 500 K | 625 K | 725 K |
| --- | --- | --- | --- | --- | --- | --- |
| Al | 6.25 | 6.05 ± 0.02 (−3.2%) | 6.03 ± 0.02 (−3.5%) | 5.97 ± 0.03 (−4.5%) | 5.94 ± 0.01 (−5.0%) | 5.96 ± 0.01 (−4.6%) |
| Sr | 2.51 | 2.46 ± 0.02 (−2.0%) | 2.45 ± 0.01 (−2.4%) | 2.45 ± 0.02 (−2.4%) | 2.40 ± 0.01 (−4.5%) | 2.28 ± 0.01 (−9.3%) |
| Y | 3.36 | 3.31 ± 0.01 (−1.4%) | 3.29 ± 0.01 (−2.2%) | 3.26 ± 0.01 (−3.1%) | 3.26 ± 0.02 (−3.1%) | 3.25 ± 0.01 (−3.4%) |
